# Simulated properties of Ta5Sb4As5Se8N18, polymorph S12

The nominal charges in Ta5Sb4As5Se8N18 are Ta +5, Sb +5, As +5, Se -2 and N -3. A structure search gave the polymorphs and their orderings their names. “The learned potential” is the interatomic potential of that search. These logs supplement a report on the compound, whose other calculations supply the inputs that aren't derived here.

S12, an ordered state, as relaxed in r²SCAN+rVV10 with no U, in fractional coordinates:
P1; a 3.553, b 12.264, c 22.300, α 104.4, β 93.5, γ 98.2
Ta 0.885 0.206 0.200
Ta 0.175 0.817 0.164
Ta 0.661 0.719 0.257
Ta 0.025 0.514 0.166
Ta 0.510 0.412 0.259
Sb 0.640 0.987 0.859
Sb 0.116 0.553 0.359
Sb 0.553 0.706 0.981
Sb 0.682 0.146 0.784
As 0.238 0.058 0.014
As 0.764 0.148 0.966
As 0.301 0.394 0.778
As 0.274 0.279 0.854
As 0.352 0.207 0.113
Se 0.223 0.775 0.351
Se 0.883 0.524 0.827
Se 0.049 0.624 0.080
Se 0.981 0.302 0.318
Se 0.674 0.876 0.083
Se 0.429 0.385 0.081
Se 0.310 0.053 0.206
Se 0.077 0.798 0.924
N 0.376 0.640 0.709
N 0.686 0.038 0.359
N 0.021 0.988 0.493
N 0.559 0.545 0.215
N 0.853 0.862 0.643
N 0.341 0.730 0.726
N 0.703 0.839 0.211
N 0.055 0.608 0.559
N 0.130 0.690 0.213
N 0.180 0.673 0.537
N 0.279 0.320 0.498
N 0.715 0.263 0.619
N 0.676 0.170 0.604
N 0.431 0.380 0.476
N 0.024 0.946 0.647
N 0.866 0.909 0.500
N 0.595 0.105 0.395
N 0.971 0.377 0.203
Ta has 4 to 7 Se/N at 1.99–2.78 Å; Sb has 0 to 3 Se at 2.60–3.51 Å (uncounted ones from 3.17, among them N); As has 0 to 2 Se at 2.43–2.44 Å; N–N contacts of 1.10 Å; As–As contacts of 2.46–2.47 Å.
By those neighbours, the Ta polyhedra share corners and edges with one another and form sheets; the Sb polyhedra share corners and edges with one another and form isolated groups and chains; the As polyhedra share corners with one another and form isolated groups and chains. All the bonds between cations and anions together form isolated groups, chains and sheets.

A calculation below may use another cell or other axes, or relax the structure again.

## Charges and bonding of Ta5Sb4As5Se8N18 in polymorph S12

It is one ordered structure, in space group P1.

Bader's analysis divides space at the surfaces across which the electron density has no gradient, so that each nucleus has a basin. The basins were found in the density of all electrons, rebuilt from the projector-augmented waves, with the weights of Yu and Trinkle in critic2. The smooth valence density was then added up in them, since a grid can't resolve the cusps at the nuclei.

The cell has 40 atoms, and these vectors in Å, which fix the axes x, y and z and all fractional coordinates: a₁ = (3.5525, -0.0007, 0.0040); a₂ = (-1.7511, 12.1381, -0.0002); a₃ = (-1.3747, -5.8143, 21.4852). The density is that of r²SCAN+rVV10 in VASP at 600 eV, on a 10×3×2 mesh of k-points, and is tabulated on a grid of 54×180×320 points.

```
       N       E                     dE             d eps       ncg     rms          rms(c)
DAV:   1    -0.715737037503E+03   -0.71574E+03   -0.13145E+01 24056   0.203E+01    0.787E+01
DAV:   2    -0.715402526788E+03    0.33451E+00   -0.16892E+00 25168   0.128E+01    0.535E+01
DAV:   3    -0.715554738714E+03   -0.15221E+00   -0.14337E+00 24824   0.932E+00    0.647E+00
DAV:   4    -0.715399777807E+03    0.15496E+00   -0.39043E-01 23960   0.542E+00    0.134E+00
DAV:   5    -0.715409289505E+03   -0.95117E-02   -0.14736E-01 25480   0.181E+00    0.122E+00
DAV:   6    -0.715410208696E+03   -0.91919E-03   -0.41636E-02 23808   0.120E+00    0.392E-01
DAV:   7    -0.715408513460E+03    0.16952E-02   -0.17706E-02 23904   0.754E-01    0.527E-01
DAV:   8    -0.715409068549E+03   -0.55509E-03   -0.53106E-03 25528   0.367E-01    0.172E-01
DAV:   9    -0.715409118219E+03   -0.49670E-04   -0.16438E-03 22328   0.213E-01    0.775E-02
DAV:  10    -0.715409158502E+03   -0.40283E-04   -0.59758E-04 19912   0.109E-01    0.460E-02
DAV:  11    -0.715409173234E+03   -0.14732E-04   -0.17816E-04 16032   0.688E-02    0.400E-02
DAV:  12    -0.715409172571E+03    0.66394E-06   -0.52929E-05 11824   0.582E-02
   1 F= -.71540917E+03 E0= -.71539807E+03  d E =-.222061E-01
```

This is critic2's table, with the atoms in order of atomic number. Volumes are in bohr³, each of 0.14818 Å³. The last column has the valence electrons in each basin, and the columns cp, ncp and mult, which label the sites, aren't used. Nor are Pop and Lap, the sums of the whole density and its Laplacian, which the cusps spoil.

```
* Integrated atomic properties
# Integrable properties 1 to 4
# Id   cp   ncp   Name  Z   mult     Volume            Pop             Lap          electrons
  1    1    1      N    7   --   1.63074158E+02  6.98663709E+00 -1.69105983E+00  4.98642312E+00
  2    2    2      N    7   --   1.23082147E+02  7.09995074E+00  9.30486661E-02  5.02241192E+00
  3    3    3      N    7   --   1.37351292E+02  7.08741524E+00 -3.58896189E-01  5.00918068E+00
  4    4    4      N    7   --   7.65571087E+01  8.58758508E+00  1.45778472E+00  6.57444312E+00
  5    5    5      N    7   --   1.34201545E+02  7.03871977E+00  1.73093340E-01  4.99007157E+00
  6    6    6      N    7   --   1.42174127E+02  7.01308164E+00 -4.47607224E-01  5.03472141E+00
  7    7    7      N    7   --   1.00678903E+02  8.45083630E+00 -5.00515302E-01  6.43064368E+00
  8    8    8      N    7   --   1.60642371E+02  7.03029095E+00  7.51643259E-02  5.01682670E+00
  9    9    9      N    7   --   7.09943304E+01  8.63505890E+00 -6.47896980E-02  6.51961135E+00
  10   10   10     N    7   --   1.44557938E+02  7.01886990E+00 -5.79326368E-04  4.99237936E+00
  11   11   11     N    7   --   1.54548880E+02  7.01798923E+00  1.28174119E-01  5.03779730E+00
  12   12   12     N    7   --   1.68537041E+02  7.00526182E+00 -1.96230170E-01  5.01904175E+00
  13   13   13     N    7   --   1.46481466E+02  6.96817239E+00  1.65803477E+00  4.99280786E+00
  14   14   14     N    7   --   1.35875961E+02  6.95909389E+00  1.31466424E+00  4.97448187E+00
  15   15   15     N    7   --   1.37186343E+02  7.03098666E+00 -6.31753934E-02  5.02525717E+00
  16   16   16     N    7   --   1.41664911E+02  6.99417500E+00  1.04031381E-01  4.99927330E+00
  17   17   17     N    7   --   1.35107739E+02  6.99486898E+00  2.08795554E-01  5.00269730E+00
  18   18   18     N    7   --   7.35263925E+01  8.56133849E+00  7.96293396E+00  6.54895130E+00
  19   19   19     As   33  --   1.50172844E+02  3.15893836E+01  1.20273810E+00  1.48625165E+01
  20   20   20     As   33  --   1.80774708E+02  3.22203511E+01  5.74504569E-01  1.50923769E+01
  21   21   21     As   33  --   1.91884050E+02  3.52034589E+01  4.59764819E-01  1.46710729E+01
  22   22   22     As   33  --   2.11983352E+02  3.22142147E+01 -2.27222112E-01  1.52079844E+01
  23   23   23     As   33  --   1.40980128E+02  3.46142690E+01  8.75575406E-01  1.52461363E+01
  24   24   24     Se   34  --   2.34738939E+02  3.33961246E+01 -2.73930469E-01  6.82295315E+00
  25   25   25     Se   34  --   2.40894107E+02  3.27929765E+01  6.96842774E-01  6.35312952E+00
  26   26   26     Se   34  --   1.99954911E+02  3.32728051E+01 -5.59258488E-02  6.81834733E+00
  27   27   27     Se   34  --   2.13115131E+02  3.38368707E+01 -1.07102480E+00  6.81138219E+00
  28   28   28     Se   34  --   1.77984083E+02  3.32072709E+01  1.20290943E-02  6.71826766E+00
  29   29   29     Se   34  --   2.06375308E+02  3.58943701E+01  9.48465981E-01  6.59146961E+00
  30   30   30     Se   34  --   1.98561593E+02  3.40384983E+01 -2.45078956E+00  6.83978631E+00
  31   31   31     Se   34  --   2.11511468E+02  3.38304682E+01  9.15018999E-02  6.60947230E+00
  32   32   32     Sb   51  --   2.47387981E+02  4.91472386E+01  2.71478440E-01  1.47935915E+01
  33   33   33     Sb   51  --   2.49939587E+02  4.93581226E+01  1.96154626E-01  1.49363116E+01
  34   34   34     Sb   51  --   1.86547320E+02  7.11445787E+01 -8.31764249E-01  1.40470419E+01
  35   35   35     Sb   51  --   2.40485921E+02  5.04014334E+01 -1.92300964E+00  1.47726673E+01
  36   36   36     Ta   73  --   9.45535424E+01  7.48750390E+01 -7.26192183E+00  1.13520862E+01
  37   37   37     Ta   73  --   8.02966692E+01  6.65321140E+01  3.58753709E-01  1.07335368E+01
  38   38   38     Ta   73  --   7.98822171E+01  6.66838666E+01  5.76654312E-01  1.06104202E+01
  39   39   39     Ta   73  --   7.42804753E+01  6.68265354E+01 -2.90053724E-01  1.06488701E+01
  40   40   40     Ta   73  --   9.40733544E+01  6.94228798E+01 -1.73169343E+00  1.12835633E+01
------------------------------------------------------------------------------------------------
  Sum                            6.25262034E+03  1.13298320E+03  3.42188500E-11  3.38000005E+02
```

critic2 took 9.3 s, reading the grids included, with 16 threads (AMD EPYC).

The basins hold 338.000 of the cell's 338 valence electrons, and fill 926.54 of its 926.54 Å³. An atom's charge is the valence count that the calculation gives it, less the electrons N in its basin. Its radius is that of a sphere of the basin's volume.

| Site | Atoms | Fractional position | Valence | N | Charge (e) | Volume (Å³) | Radius (Å) |
| --- | --- | --- | --- | --- | --- | --- | --- |
| Ta1 | 1 | 0.885 0.206 0.200 | 13 | 11.352 | +1.648 | 14.01 | 1.50 |
| Ta2 | 1 | 0.175 0.817 0.164 | 13 | 10.733 | +2.267 | 11.90 | 1.42 |
| Ta3 | 1 | 0.661 0.719 0.257 | 13 | 10.610 | +2.390 | 11.84 | 1.41 |
| Ta4 | 1 | 0.025 0.514 0.166 | 13 | 10.649 | +2.351 | 11.01 | 1.38 |
| Ta5 | 1 | 0.510 0.412 0.259 | 13 | 11.284 | +1.716 | 13.94 | 1.49 |
| Sb1 | 1 | 0.640 0.987 0.859 | 15 | 14.794 | +0.206 | 36.66 | 2.06 |
| Sb2 | 1 | 0.116 0.553 0.359 | 15 | 14.936 | +0.064 | 37.04 | 2.07 |
| Sb3 | 1 | 0.553 0.706 0.981 | 15 | 14.047 | +0.953 | 27.64 | 1.88 |
| Sb4 | 1 | 0.682 0.146 0.784 | 15 | 14.773 | +0.227 | 35.64 | 2.04 |
| As1 | 1 | 0.238 0.058 0.014 | 15 | 14.863 | +0.137 | 22.25 | 1.74 |
| As2 | 1 | 0.764 0.148 0.966 | 15 | 15.092 | -0.092 | 26.79 | 1.86 |
| As3 | 1 | 0.301 0.394 0.778 | 15 | 14.671 | +0.329 | 28.43 | 1.89 |
| As4 | 1 | 0.274 0.279 0.854 | 15 | 15.208 | -0.208 | 31.41 | 1.96 |
| As5 | 1 | 0.352 0.207 0.113 | 15 | 15.246 | -0.246 | 20.89 | 1.71 |
| Se1 | 1 | 0.223 0.775 0.351 | 6 | 6.823 | -0.823 | 34.78 | 2.03 |
| Se2 | 1 | 0.883 0.524 0.827 | 6 | 6.353 | -0.353 | 35.70 | 2.04 |
| Se3 | 1 | 0.049 0.624 0.080 | 6 | 6.818 | -0.818 | 29.63 | 1.92 |
| Se4 | 1 | 0.981 0.302 0.318 | 6 | 6.811 | -0.811 | 31.58 | 1.96 |
| Se5 | 1 | 0.674 0.876 0.083 | 6 | 6.718 | -0.718 | 26.37 | 1.85 |
| Se6 | 1 | 0.429 0.385 0.081 | 6 | 6.591 | -0.591 | 30.58 | 1.94 |
| Se7 | 1 | 0.310 0.053 0.206 | 6 | 6.840 | -0.840 | 29.42 | 1.92 |
| Se8 | 1 | 0.077 0.798 0.924 | 6 | 6.609 | -0.609 | 31.34 | 1.96 |
| N1 | 1 | 0.376 0.640 0.709 | 5 | 4.986 | +0.014 | 24.17 | 1.79 |
| N2 | 1 | 0.686 0.038 0.359 | 5 | 5.022 | -0.022 | 18.24 | 1.63 |
| N3 | 1 | 0.021 0.988 0.493 | 5 | 5.009 | -0.009 | 20.35 | 1.69 |
| N4 | 1 | 0.559 0.545 0.215 | 5 | 6.574 | -1.574 | 11.34 | 1.39 |
| N5 | 1 | 0.853 0.862 0.643 | 5 | 4.990 | +0.010 | 19.89 | 1.68 |
| N6 | 1 | 0.341 0.730 0.726 | 5 | 5.035 | -0.035 | 21.07 | 1.71 |
| N7 | 1 | 0.703 0.839 0.211 | 5 | 6.431 | -1.431 | 14.92 | 1.53 |
| N8 | 1 | 0.055 0.608 0.559 | 5 | 5.017 | -0.017 | 23.80 | 1.78 |
| N9 | 1 | 0.130 0.690 0.213 | 5 | 6.520 | -1.520 | 10.52 | 1.36 |
| N10 | 1 | 0.180 0.673 0.537 | 5 | 4.992 | +0.008 | 21.42 | 1.72 |
| N11 | 1 | 0.279 0.320 0.498 | 5 | 5.038 | -0.038 | 22.90 | 1.76 |
| N12 | 1 | 0.716 0.263 0.619 | 5 | 5.019 | -0.019 | 24.97 | 1.81 |
| N13 | 1 | 0.676 0.170 0.604 | 5 | 4.993 | +0.007 | 21.71 | 1.73 |
| N14 | 1 | 0.431 0.380 0.476 | 5 | 4.974 | +0.026 | 20.13 | 1.69 |
| N15 | 1 | 0.024 0.946 0.647 | 5 | 5.025 | -0.025 | 20.33 | 1.69 |
| N16 | 1 | 0.866 0.909 0.500 | 5 | 4.999 | +0.001 | 20.99 | 1.71 |
| N17 | 1 | 0.595 0.105 0.395 | 5 | 5.003 | -0.003 | 20.02 | 1.68 |
| N18 | 1 | 0.971 0.377 0.203 | 5 | 6.549 | -1.549 | 10.90 | 1.38 |

For an error bar the charges were found again in r²SCAN with lighter settings: 500 eV, a 7×2×1 mesh, a grid of 48×150×270 points and no rVV10.

```
* Integrated atomic properties
# Integrable properties 1 to 4
# Id   cp   ncp   Name  Z   mult     Volume            Pop             Lap          electrons
  1    1    1      N    7   --   1.62606565E+02  6.97985058E+00 -2.02488268E-01  4.96629632E+00
  2    2    2      N    7   --   1.23493306E+02  7.13393315E+00 -4.13812155E-01  5.05396983E+00
  3    3    3      N    7   --   1.36966947E+02  7.02181012E+00 -5.86966599E-02  4.98472064E+00
  4    4    4      N    7   --   7.64371432E+01  8.68274488E+00  1.66636088E+00  6.57144832E+00
  5    5    5      N    7   --   1.34688620E+02  7.00177371E+00 -7.15280809E-02  5.01965663E+00
  6    6    6      N    7   --   1.42509048E+02  7.03036352E+00 -3.50049777E-02  5.05424367E+00
  7    7    7      N    7   --   1.00513033E+02  8.50608707E+00 -4.04398752E-01  6.42822257E+00
  8    8    8      N    7   --   1.60169539E+02  6.99900813E+00  8.43308596E-02  4.97281655E+00
  9    9    9      N    7   --   7.09254829E+01  8.49200941E+00  9.11220240E-01  6.51817704E+00
  10   10   10     N    7   --   1.45373812E+02  7.08493127E+00  3.83371338E-01  5.03582647E+00
  11   11   11     N    7   --   1.53640989E+02  6.96424355E+00  3.43373116E-01  4.99543964E+00
  12   12   12     N    7   --   1.67497879E+02  6.96654758E+00 -3.50258921E-01  4.99328659E+00
  13   13   13     N    7   --   1.46759565E+02  6.98741812E+00 -2.66674270E-01  5.01777531E+00
  14   14   14     N    7   --   1.36706781E+02  6.99068022E+00 -1.08312851E-01  5.01627282E+00
  15   15   15     N    7   --   1.36850661E+02  7.05963533E+00 -5.96673155E-01  4.99537687E+00
  16   16   16     N    7   --   1.41969425E+02  7.00556730E+00  3.33897987E-01  5.02298860E+00
  17   17   17     N    7   --   1.34764778E+02  6.94918982E+00 -6.28341959E-01  4.97014798E+00
  18   18   18     N    7   --   7.32831244E+01  8.52536283E+00 -4.75537433E+00  6.54136360E+00
  19   19   19     As   33  --   1.50314871E+02  3.13281080E+01 -3.19802800E-01  1.48665181E+01
  20   20   20     As   33  --   1.80900727E+02  3.17860642E+01 -9.09818868E-01  1.50884243E+01
  21   21   21     As   33  --   1.91883236E+02  3.19854475E+01 -1.97642364E-02  1.46747006E+01
  22   22   22     As   33  --   2.12225883E+02  3.26759697E+01  1.08404670E+00  1.52109853E+01
  23   23   23     As   33  --   1.40744614E+02  3.19915386E+01  1.21242765E-01  1.52426137E+01
  24   24   24     Se   34  --   2.34367581E+02  3.34532514E+01  2.32504367E+00  6.81909221E+00
  25   25   25     Se   34  --   2.41216836E+02  3.27785865E+01  1.79835532E-01  6.35764320E+00
  26   26   26     Se   34  --   1.99717654E+02  3.31810568E+01 -1.31774132E+00  6.81494935E+00
  27   27   27     Se   34  --   2.12885752E+02  3.42699360E+01  8.87900409E-01  6.81083330E+00
  28   28   28     Se   34  --   1.77816658E+02  3.31247768E+01 -7.98181489E-02  6.71504084E+00
  29   29   29     Se   34  --   2.05858333E+02  3.36765024E+01 -5.83843529E-01  6.58489901E+00
  30   30   30     Se   34  --   1.98290402E+02  3.35345387E+01 -1.54775403E-01  6.83650113E+00
  31   31   31     Se   34  --   2.10812815E+02  3.31483904E+01 -6.80693465E-02  6.59662291E+00
  32   32   32     Sb   51  --   2.47999549E+02  5.34579220E+01  4.61138523E-01  1.48191768E+01
  33   33   33     Sb   51  --   2.49420426E+02  5.04209730E+01 -3.23971562E+00  1.49150544E+01
  34   34   34     Sb   51  --   1.86743971E+02  4.90512717E+01 -1.12991281E-01  1.40502619E+01
  35   35   35     Sb   51  --   2.40532915E+02  4.98805625E+01  5.34967842E-01  1.47725862E+01
  36   36   36     Ta   73  --   9.48980318E+01  7.15405750E+01  6.03636440E+00  1.13583422E+01
  37   37   37     Ta   73  --   8.06373504E+01  6.38982192E+01 -2.01293380E-01  1.07406638E+01
  38   38   38     Ta   73  --   8.02586360E+01  6.62015660E+01  9.76652402E-01  1.06162447E+01
  39   39   39     Ta   73  --   7.45222123E+01  7.36924269E+01 -5.00032081E-01  1.06562437E+01
  40   40   40     Ta   73  --   9.47100107E+01  6.90858365E+01 -9.48329157E-01  1.12944904E+01
  41    --   --    ??   --  --   7.05178591E-01  8.31327047E-05  1.78128779E-02  8.24816262E-05
------------------------------------------------------------------------------------------------
  Sum                            6.25262034E+03  1.10654476E+03 -5.81133058E-12  3.38000000E+02
```

critic2 took 4.7 s, reading the grids included, with 16 threads (AMD EPYC).

The error bar is the size of the change in each element's mean. It covers the settings, but neither the functional nor the choice of how to divide space.

| Element | First run (e) | Lighter settings (e) | ± |
| --- | --- | --- | --- |
| Ta | +2.074 | +2.067 | 0.007 |
| Sb | +0.363 | +0.361 | 0.002 |
| As | -0.016 | -0.017 | 0.001 |
| Se | -0.696 | -0.692 | 0.004 |
| N | -0.343 | -0.342 | 0.001 |

Hirshfeld's rule divides space otherwise. It shares the density at each point among the atoms in proportion to their free, neutral densities, and usually gives smaller charges. Here it was applied to the smooth valence density of the first run.

```
* Integrated atomic properties
# Integrable properties 1 to 4
# Id   cp   ncp   Name  Z   mult     Volume            Pop             Lap          electrons
  1    1    1      N    7   --   1.59323179E+02  6.99656947E+00 -3.30067882E-02  4.99637184E+00
  2    2    2      N    7   --   1.19738939E+02  7.07668152E+00 -1.27015793E-01  4.99896498E+00
  3    3    3      N    7   --   1.37450151E+02  7.08054977E+00 -1.51692045E-02  5.00227302E+00
  4    4    4      N    7   --   4.67908116E+01  7.35920300E+00 -1.84504833E+00  5.32735372E+00
  5    5    5      N    7   --   1.32808323E+02  7.04701198E+00 -2.76211862E-02  4.99840601E+00
  6    6    6      N    7   --   1.38938123E+02  6.98748758E+00 -7.34029649E-02  5.00908617E+00
  7    7    7      N    7   --   6.07619006E+01  7.36992332E+00 -1.62205527E+00  5.33127285E+00
  8    8    8      N    7   --   1.58423023E+02  7.01647018E+00 -1.28903289E-02  5.00298286E+00
  9    9    9      N    7   --   4.52938886E+01  7.46256249E+00 -1.77729088E+00  5.32623598E+00
  10   10   10     N    7   --   1.43765091E+02  7.02765263E+00 -2.74611787E-02  5.00117887E+00
  11   11   11     N    7   --   1.52143988E+02  6.97819897E+00 -3.71699963E-03  4.99791676E+00
  12   12   12     N    7   --   1.64426702E+02  6.98766203E+00 -3.75811955E-02  5.00145060E+00
  13   13   13     N    7   --   1.45144170E+02  6.97648094E+00 -2.63895206E-02  5.00116875E+00
  14   14   14     N    7   --   1.36471731E+02  6.98807215E+00 -6.16779741E-02  5.00349302E+00
  15   15   15     N    7   --   1.34129857E+02  7.00479994E+00 -6.95469881E-02  4.99905061E+00
  16   16   16     N    7   --   1.39937344E+02  6.99809902E+00 -2.14785216E-02  5.00315593E+00
  17   17   17     N    7   --   1.32733784E+02  6.99367851E+00 -2.78347576E-02  5.00142337E+00
  18   18   18     N    7   --   4.71530121E+01  7.34189500E+00 -1.83495767E+00  5.31218669E+00
  19   19   19     As   33  --   1.57601950E+02  3.16843926E+01  1.36949867E-01  1.49523459E+01
  20   20   20     As   33  --   1.79774804E+02  3.21426748E+01 -5.48643470E-02  1.50023406E+01
  21   21   21     As   33  --   2.15460504E+02  3.54448242E+01  3.19481560E-01  1.48714666E+01
  22   22   22     As   33  --   2.07151375E+02  3.20514363E+01 -1.19896757E-01  1.50197679E+01
  23   23   23     As   33  --   1.33500415E+02  3.43654490E+01 -6.77913641E-02  1.49412645E+01
  24   24   24     Se   34  --   1.98983176E+02  3.27102865E+01 -6.95939351E-01  6.15670431E+00
  25   25   25     Se   34  --   2.16976972E+02  3.25320066E+01 -3.47683637E-01  6.13278702E+00
  26   26   26     Se   34  --   1.66631228E+02  3.26082394E+01 -7.77252502E-01  6.17485692E+00
  27   27   27     Se   34  --   1.84247609E+02  3.31168645E+01 -7.05705029E-01  6.11538598E+00
  28   28   28     Se   34  --   1.52327920E+02  3.25977464E+01 -7.23654133E-01  6.12985269E+00
  29   29   29     Se   34  --   1.81689900E+02  3.53650779E+01 -6.25621771E-01  6.09564533E+00
  30   30   30     Se   34  --   1.63449529E+02  3.33036778E+01 -7.81238753E-01  6.13017054E+00
  31   31   31     Se   34  --   1.84821736E+02  3.33584485E+01 -6.16073276E-01  6.15594356E+00
  32   32   32     Sb   51  --   2.59374392E+02  4.92869841E+01  2.85665526E-01  1.49443937E+01
  33   33   33     Sb   51  --   2.56228731E+02  4.93465857E+01  2.91435844E-01  1.49146947E+01
  34   34   34     Sb   51  --   2.28788640E+02  7.18524583E+01  9.17243221E-01  1.47290447E+01
  35   35   35     Sb   51  --   2.53579299E+02  5.05913165E+01  2.90545144E-01  1.49883929E+01
  36   36   36     Ta   73  --   1.50096302E+02  7.63520117E+01  1.52500731E+00  1.28406161E+01
  37   37   37     Ta   73  --   1.47430333E+02  6.83815045E+01  2.45373645E+00  1.25724434E+01
  38   38   38     Ta   73  --   1.50209033E+02  6.85802269E+01  2.55036510E+00  1.25159694E+01
  39   39   39     Ta   73  --   1.31711259E+02  6.87371700E+01  2.57074801E+00  1.25587322E+01
  40   40   40     Ta   73  --   1.37151221E+02  7.08808213E+01  1.81868843E+00  1.27432138E+01
------------------------------------------------------------------------------------------------
  Sum                            6.25262034E+03  1.13298320E+03  4.84482854E-09  3.38000005E+02
```

critic2 took 12.4 s, reading the grids included, with 16 threads (AMD EPYC).

| Element | Valence | Mean N | Hirshfeld charge (e) | Bader charge (e) |
| --- | --- | --- | --- | --- |
| Ta | 13 | 12.646 | +0.354 | +2.074 |
| Sb | 15 | 14.894 | +0.106 | +0.363 |
| As | 15 | 14.957 | +0.043 | -0.016 |
| Se | 6 | 6.136 | -0.136 | -0.696 |
| N | 5 | 5.073 | -0.073 | -0.343 |

The nominal charges are oxidation states that were assumed with the composition, and not calculated, so they need not be this structure's. Against them the mean Bader charges are Ta +2.07 for +5 (41%), Sb +0.36 for +5 (7%), As -0.02 for +5 (the opposite sign), Se -0.70 for -2 (35%) and N -0.34 for -3 (11%).

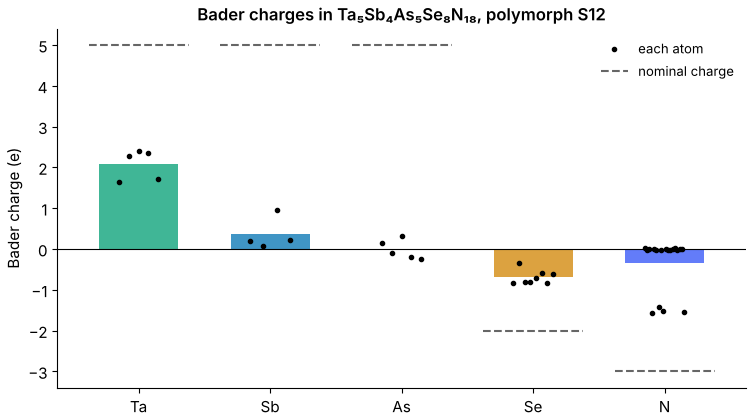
The Bader charge of each atom (dots) and each element's mean (bars), with the assumed nominal charges (dashed).

Neighbours are pairs with no third atom in the sphere that they span, and within 1.2 times either atom's nearest distance, with each distance scaled by the two covalent radii. A contact with under a fifth of the density of the densest one between the same elements is left out, as is one whose line dips twice. Along each pair's straight line the density of all electrons was interpolated, and its least value found. That lies close to the bond critical point of an unbent bond. It is low where closed shells touch, and higher where electrons are shared. Its place divides the distance into two radii.

| Pair | Distance (Å) | In the cell | Least density (e/Å³) | First radius (Å) | Second radius (Å) |
| --- | --- | --- | --- | --- | --- |
| N11–N14 | 1.097 | 1 | 4.813 | 0.55 | 0.55 |
| N12–N13 | 1.097 | 1 | 4.815 | 0.55 | 0.55 |
| N16–N3 | 1.097 | 1 | 4.816 | 0.55 | 0.55 |
| N1–N6 | 1.098 | 1 | 4.811 | 0.55 | 0.55 |
| N10–N8 | 1.098 | 1 | 4.815 | 0.55 | 0.55 |
| N15–N5 | 1.098 | 1 | 4.813 | 0.55 | 0.55 |
| N17–N2 | 1.098 | 1 | 4.806 | 0.55 | 0.55 |
| Ta3–N7 | 1.989 | 1 | 1.012 | 1.05 | 0.93 |
| Ta3–N9 | 2.015 | 1 | 0.945 | 1.07 | 0.95 |
| Ta3–N9 | 2.016 | 1 | 0.946 | 1.07 | 0.95 |
| Ta2–N7 | 2.034 | 1 | 0.893 | 1.08 | 0.96 |
| Ta2–N7 | 2.035 | 1 | 0.893 | 1.08 | 0.96 |
| Ta1–N18 | 2.048 | 1 | 0.848 | 1.09 | 0.96 |
| Ta4–N18 | 2.048 | 1 | 0.862 | 1.09 | 0.96 |
| Ta4–N4 | 2.064 | 1 | 0.844 | 1.09 | 0.97 |
| Ta4–N4 | 2.065 | 1 | 0.842 | 1.07 | 0.99 |
| Ta3–N4 | 2.071 | 1 | 0.844 | 1.08 | 0.99 |
| Ta2–N9 | 2.097 | 1 | 0.780 | 1.11 | 0.99 |
| Ta5–N4 | 2.106 | 1 | 0.742 | 1.10 | 1.01 |
| Ta4–N9 | 2.116 | 1 | 0.744 | 1.10 | 1.02 |
| Ta5–N18 | 2.144 | 1 | 0.698 | 1.11 | 1.03 |
| Ta5–N18 | 2.146 | 1 | 0.693 | 1.12 | 1.03 |
| As3–Se2 | 2.434 | 1 | 0.580 | 1.17 | 1.27 |
| As3–Se2 | 2.436 | 1 | 0.579 | 1.17 | 1.27 |
| As5–Se6 | 2.441 | 1 | 0.574 | 1.17 | 1.27 |
| As3–As4 | 2.462 | 1 | 0.568 | 1.23 | 1.23 |
| As1–As5 | 2.468 | 1 | 0.542 | 1.21 | 1.26 |
| As1–As2 | 2.470 | 1 | 0.547 | 1.24 | 1.24 |
| As1–As2 | 2.472 | 1 | 0.546 | 1.24 | 1.24 |
| Sb4–As4 | 2.624 | 1 | 0.481 | 1.31 | 1.31 |
| Sb4–As4 | 2.625 | 1 | 0.480 | 1.31 | 1.31 |
| Sb1–As2 | 2.655 | 1 | 0.462 | 1.33 | 1.33 |
| Ta1–As5 | 2.623 | 1 | 0.468 | 1.29 | 1.34 |
| Ta1–As5 | 2.624 | 1 | 0.467 | 1.29 | 1.34 |
| Sb3–Se8 | 2.598 | 1 | 0.491 | 1.25 | 1.35 |
| Sb3–Se8 | 2.600 | 1 | 0.490 | 1.25 | 1.35 |
| Sb3–Se5 | 2.644 | 1 | 0.471 | 1.27 | 1.37 |
| Sb2–Se1 | 2.752 | 1 | 0.359 | 1.32 | 1.43 |
| Sb2–Se4 | 2.938 | 1 | 0.249 | 1.41 | 1.53 |
| Ta1–Se4 | 2.592 | 1 | 0.466 | 1.24 | 1.35 |
| Ta2–Se3 | 2.595 | 1 | 0.515 | 1.25 | 1.35 |
| Ta1–Se7 | 2.596 | 1 | 0.471 | 1.25 | 1.35 |
| Ta1–Se7 | 2.600 | 1 | 0.467 | 1.25 | 1.35 |
| Ta4–Se3 | 2.608 | 1 | 0.474 | 1.25 | 1.36 |
| Ta3–Se1 | 2.696 | 1 | 0.416 | 1.27 | 1.43 |
| Ta3–Se1 | 2.704 | 1 | 0.411 | 1.27 | 1.43 |
| Ta5–Se4 | 2.750 | 1 | 0.367 | 1.29 | 1.46 |
| Ta4–Se6 | 2.756 | 1 | 0.375 | 1.30 | 1.46 |
| Ta4–Se6 | 2.758 | 1 | 0.374 | 1.30 | 1.46 |
| Ta5–Se4 | 2.758 | 1 | 0.361 | 1.30 | 1.46 |
| Ta2–Se5 | 2.759 | 1 | 0.366 | 1.30 | 1.46 |
| Ta2–Se5 | 2.762 | 1 | 0.364 | 1.30 | 1.46 |
| Ta2–Se7 | 2.778 | 1 | 0.332 | 1.31 | 1.47 |
| Sb1–Sb4 | 2.863 | 1 | 0.387 | 1.43 | 1.43 |
| Ta5–Sb2 | 3.010 | 1 | 0.284 | 1.41 | 1.60 |
| Ta5–Sb2 | 3.020 | 1 | 0.279 | 1.42 | 1.60 |

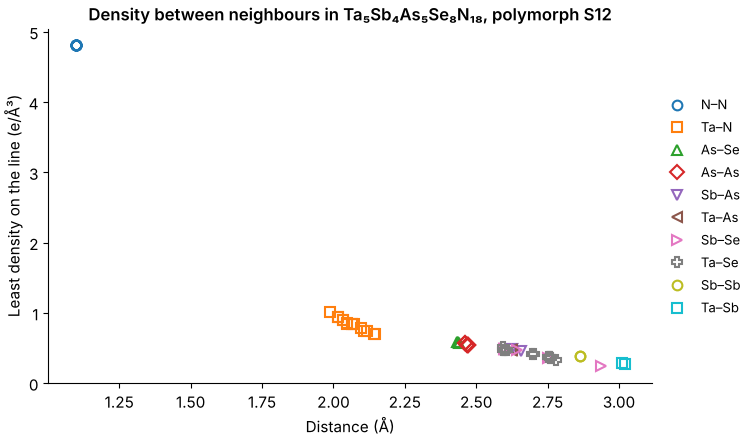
The least electron density on the straight line between each pair of neighbours, against their distance.

This is the density in e/Å³ along the densest contact of each pair of elements, against the share of the way from the first atom to the second.

| Share | N–N, 1.10 Å | Ta–N, 1.99 Å | As–Se, 2.43 Å | As–As, 2.46 Å | Sb–As, 2.62 Å | Ta–As, 2.62 Å | Sb–Se, 2.60 Å | Ta–Se, 2.60 Å | Sb–Sb, 2.86 Å | Ta–Sb, 3.01 Å |
| --- | --- | --- | --- | --- | --- | --- | --- | --- | --- | --- |
| 0.15 | 23.7 | 94.6 | 25.7 | 24.6 | 24.5 | 28.6 | 25 | 30 | 20.2 | 16.3 |
| 0.20 | 9.44 | 27.3 | 7 | 6.62 | 10.4 | 9.5 | 10.8 | 9.81 | 7.18 | 5.9 |
| 0.25 | 6.05 | 11.3 | 2.29 | 2.21 | 3.74 | 4.27 | 3.94 | 4.4 | 2.41 | 2.39 |
| 0.30 | 5.25 | 5.95 | 1.12 | 1.13 | 1.52 | 1.98 | 1.58 | 2.06 | 1.03 | 1.01 |
| 0.35 | 5.03 | 3.31 | 0.772 | 0.803 | 0.817 | 1 | 0.83 | 1.05 | 0.611 | 0.508 |
| 0.40 | 4.92 | 1.95 | 0.642 | 0.665 | 0.582 | 0.619 | 0.578 | 0.659 | 0.464 | 0.335 |
| 0.45 | 4.84 | 1.3 | 0.589 | 0.594 | 0.501 | 0.487 | 0.501 | 0.529 | 0.402 | 0.287 |
| 0.50 | 4.82 | 1.04 | 0.585 | 0.568 | 0.481 | 0.47 | 0.496 | 0.521 | 0.387 | 0.29 |
| 0.55 | 4.84 | 1.03 | 0.633 | 0.59 | 0.503 | 0.516 | 0.544 | 0.581 | 0.405 | 0.325 |
| 0.60 | 4.92 | 1.17 | 0.737 | 0.656 | 0.571 | 0.617 | 0.645 | 0.697 | 0.469 | 0.395 |
| 0.65 | 5.03 | 1.47 | 0.908 | 0.789 | 0.684 | 0.758 | 0.811 | 0.874 | 0.619 | 0.528 |
| 0.70 | 5.25 | 1.91 | 1.24 | 1.12 | 0.928 | 1.02 | 1.08 | 1.15 | 1.04 | 0.853 |
| 0.75 | 6.04 | 2.52 | 2.21 | 2.2 | 1.67 | 1.76 | 1.75 | 1.81 | 2.41 | 1.89 |
| 0.80 | 9.48 | 3.24 | 6.34 | 6.62 | 4.79 | 4.83 | 4.58 | 4.62 | 7.17 | 5.68 |
| 0.85 | 23.7 | 4.32 | 24.8 | 24.6 | 18.9 | 18.9 | 18.8 | 18.8 | 20.2 | 17.6 |

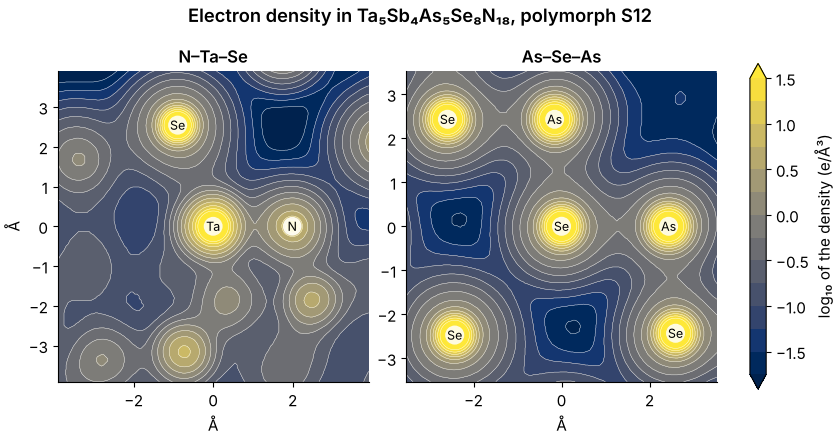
The density of all electrons in planes through N–Ta–Se and As–Se–As, with contours a quarter of a decade apart. Atoms within 0.35 Å of a plane are labelled.

The electron localisation function, ELF, is near 1 where electrons pair, 0.5 in a uniform gas, and near 0 between closed shells. It was found from the smooth valence orbitals on a grid of 24×80×140 points, so it is only qualitative near a nucleus, and means nothing inside the cores. These are its values along the same lines.

| Share | N–N | Ta–N | As–Se | As–As | Sb–As | Ta–As | Sb–Se | Ta–Se | Sb–Sb | Ta–Sb |
| --- | --- | --- | --- | --- | --- | --- | --- | --- | --- | --- |
| 0.25 | 0.50 | 0.84 | 0.56 | 0.64 | 0.21 | 0.78 | 0.20 | 0.79 | 0.29 | 0.70 |
| 0.30 | 0.66 | 0.80 | 0.65 | 0.73 | 0.36 | 0.62 | 0.34 | 0.62 | 0.42 | 0.43 |
| 0.35 | 0.77 | 0.68 | 0.69 | 0.76 | 0.43 | 0.39 | 0.40 | 0.40 | 0.47 | 0.24 |
| 0.40 | 0.83 | 0.49 | 0.69 | 0.77 | 0.48 | 0.29 | 0.43 | 0.31 | 0.54 | 0.24 |
| 0.45 | 0.86 | 0.36 | 0.72 | 0.78 | 0.58 | 0.38 | 0.51 | 0.42 | 0.66 | 0.38 |
| 0.50 | 0.87 | 0.36 | 0.76 | 0.78 | 0.70 | 0.59 | 0.65 | 0.64 | 0.72 | 0.57 |
| 0.55 | 0.86 | 0.52 | 0.79 | 0.76 | 0.74 | 0.75 | 0.75 | 0.79 | 0.67 | 0.64 |
| 0.60 | 0.83 | 0.70 | 0.81 | 0.74 | 0.73 | 0.81 | 0.80 | 0.85 | 0.55 | 0.57 |
| 0.65 | 0.77 | 0.81 | 0.80 | 0.72 | 0.73 | 0.83 | 0.82 | 0.87 | 0.48 | 0.51 |
| 0.70 | 0.65 | 0.84 | 0.78 | 0.68 | 0.70 | 0.81 | 0.81 | 0.85 | 0.43 | 0.47 |
| 0.75 | 0.49 | 0.80 | 0.72 | 0.59 | 0.63 | 0.75 | 0.77 | 0.81 | 0.30 | 0.36 |

| Pair | Mean ELF where the density is least |
| --- | --- |
| N–N | 0.87 |
| Ta–N | 0.39 |
| As–Se | 0.74 |
| As–As | 0.77 |
| Sb–As | 0.71 |
| Ta–As | 0.55 |
| Sb–Se | 0.52 |
| Ta–Se | 0.43 |
| Sb–Sb | 0.72 |
| Ta–Sb | 0.46 |

Its maxima above 0.6 that lie over 0.45 Å from every nucleus mark bonding pairs, lone pairs, or the closed outer shell of an anion or a cation. One this close to a heavy atom can lie inside its core. In a void with almost no density the function is unreliable. Those over 0.5 Å beyond the nearest atom's covalent radius aren't listed. This is the highest beside each site.

| Nearest site | ELF | Fractional position | Distance (Å) | Next nearest | Its distance (Å) |
| --- | --- | --- | --- | --- | --- |
| N12 | 0.97 | 0.750 0.325 0.629 | 0.72 | N13 | 1.82 |
| N10 | 0.97 | 0.250 0.712 0.521 | 0.69 | N8 | 1.79 |
| N15 | 0.97 | 0.125 0.000 0.650 | 0.69 | N5 | 1.79 |
| N1 | 0.97 | 0.417 0.588 0.700 | 0.67 | N6 | 1.76 |
| N8 | 0.97 | 0.958 0.562 0.571 | 0.73 | N10 | 1.82 |
| N3 | 0.97 | 0.125 0.038 0.486 | 0.72 | N16 | 1.82 |
| N13 | 0.97 | 0.667 0.112 0.593 | 0.68 | N12 | 1.78 |
| N5 | 0.97 | 0.750 0.812 0.643 | 0.66 | N15 | 1.76 |
| N17 | 0.97 | 0.542 0.150 0.421 | 0.75 | N2 | 1.85 |
| N11 | 0.97 | 0.167 0.288 0.514 | 0.69 | N14 | 1.79 |
| N16 | 0.97 | 0.750 0.862 0.507 | 0.71 | N3 | 1.80 |
| N2 | 0.97 | 0.750 0.000 0.336 | 0.68 | N17 | 1.78 |
| N14 | 0.97 | 0.542 0.425 0.464 | 0.73 | N11 | 1.83 |
| N6 | 0.97 | 0.333 0.788 0.736 | 0.69 | N1 | 1.79 |
| Se2 | 0.95 | 0.917 0.575 0.800 | 0.96 | As3 | 2.73 |
| Se6 | 0.94 | 0.417 0.375 0.043 | 0.83 | As5 | 2.88 |
| Se1 | 0.93 | 0.250 0.825 0.386 | 0.84 | N3 | 2.96 |
| Se8 | 0.93 | 0.042 0.750 0.886 | 0.90 | Se2 | 2.71 |
| Se5 | 0.93 | 0.708 0.938 0.071 | 0.86 | As1 | 2.80 |
| Se4 | 0.93 | 0.000 0.275 0.350 | 0.86 | N17 | 2.80 |
| As3 | 0.92 | 0.292 0.362 0.714 | 1.38 | N12 | 2.77 |
| Se3 | 0.90 | 0.125 0.600 0.043 | 0.87 | Sb3 | 2.54 |
| Se7 | 0.90 | 0.333 0.050 0.243 | 0.84 | N2 | 2.85 |
| Sb2 | 0.88 | 0.167 0.562 0.429 | 1.51 | N10 | 2.45 |
| As4 | 0.88 | 0.333 0.325 0.914 | 1.31 | As2 | 3.22 |
| As2 | 0.88 | 0.792 0.250 0.964 | 1.25 | As4 | 3.09 |
| Ta3 | 0.87 | 0.625 0.700 0.236 | 0.47 | N9 | 1.78 |
| N4 | 0.87 | 0.583 0.600 0.229 | 0.66 | Ta3 | 1.42 |
| N7 | 0.86 | 0.875 0.862 0.207 | 0.66 | Ta2 | 1.54 |
| N18 | 0.86 | 0.958 0.400 0.179 | 0.68 | Ta4 | 1.48 |
| Ta2 | 0.86 | 0.208 0.838 0.186 | 0.48 | N7 | 1.81 |
| Sb4 | 0.86 | 0.625 0.125 0.714 | 1.51 | N13 | 2.67 |
| Ta4 | 0.86 | 0.917 0.500 0.150 | 0.49 | N4 | 2.01 |
| Ta5 | 0.86 | 0.625 0.412 0.271 | 0.48 | N18 | 2.02 |
| N9 | 0.85 | 0.000 0.700 0.229 | 0.61 | Ta3 | 1.42 |
| As1 | 0.85 | 0.208 0.988 0.021 | 0.91 | Se8 | 2.71 |
| As5 | 0.85 | 0.125 0.200 0.136 | 0.98 | Ta1 | 1.70 |
| Ta1 | 0.85 | 0.917 0.175 0.186 | 0.46 | Se7 | 2.29 |
| Sb3 | 0.83 | 0.458 0.575 0.957 | 1.54 | Se3 | 3.14 |
| Sb1 | 0.77 | 0.583 0.862 0.836 | 1.46 | N6 | 2.59 |

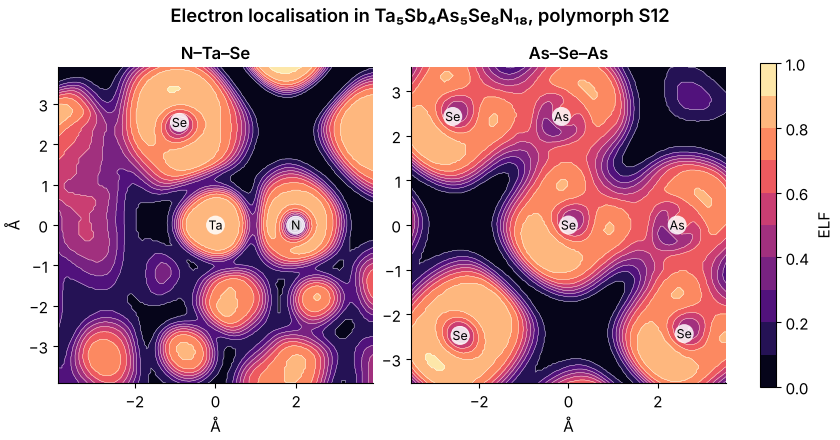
The electron localisation function of the valence electrons in planes through N–Ta–Se and As–Se–As. Atoms within 0.35 Å of a plane are labelled, and values inside their cores mean nothing. Any specks or ragged edges where the density is low are numerical noise.

VASP averages an electron's electrostatic energy in the smooth density over a small sphere round each nucleus. Between atoms of one element, a lower energy tends to bind the core electrons more tightly. It isn't a core level, which also feels exchange and correlation, and the true shape of the atom's own shells inside its sphere. So calculated core levels can split by more or less. These are VASP's values in eV, with the atoms in order of atomic number.

```
 average (electrostatic) potential at core
       1-126.7259       2-126.5063       3-126.5219       4-124.3245       5-126.8959
       6-126.7255       7-124.0536       8-126.6203       9-124.2329      10-126.6279
      11-126.5358      12-126.6442      13-126.6404      14-126.5476      15-126.9046
      16-126.5258      17-126.4867      18-124.3492      19 -39.6374      20 -39.4172
      21 -40.0220      22 -39.2300      23 -39.3609      24 -59.9791      25 -60.4828
      26 -59.8688      27 -60.0927      28 -60.1727      29 -60.1853      30 -59.9626
      31 -60.3119      32 -90.0044      33 -89.7290      34 -90.6366      35 -89.8054
      36 -98.3654      37 -99.4321      38 -99.3626      39 -99.3897      40 -98.8989
```

| Site | Energy at the core (eV) | Below the element's mean (eV) | Madelung potential of the Bader charges (V) | Of the nominal charges (V) |
| --- | --- | --- | --- | --- |
| Ta1 | -98.365 | -0.72 | -10.79 | +80.71 |
| Ta2 | -99.432 | +0.34 | -19.15 | +42.46 |
| Ta3 | -99.363 | +0.27 | -20.59 | -30.54 |
| Ta4 | -99.390 | +0.30 | -20.04 | +73.35 |
| Ta5 | -98.899 | -0.19 | -11.46 | +22.26 |
| Sb1 | -90.004 | -0.04 | -2.24 | +123.83 |
| Sb2 | -89.729 | -0.31 | +2.05 | -89.17 |
| Sb3 | -90.637 | +0.59 | -7.65 | +122.73 |
| Sb4 | -89.805 | -0.24 | -1.31 | +61.31 |
| As1 | -39.637 | +0.10 | -2.64 | +212.28 |
| As2 | -39.417 | -0.12 | -0.68 | +221.53 |
| As3 | -40.022 | +0.49 | -3.48 | +13.65 |
| As4 | -39.230 | -0.30 | +1.13 | +144.61 |
| As5 | -39.361 | -0.17 | +3.78 | +174.15 |
| Se1 | -59.979 | -0.15 | +7.78 | -70.96 |
| Se2 | -60.483 | +0.35 | +1.35 | +92.02 |
| Se3 | -59.869 | -0.26 | +9.52 | +165.23 |
| Se4 | -60.093 | -0.04 | +9.18 | -13.87 |
| Se5 | -60.173 | +0.04 | +7.48 | +177.45 |
| Se6 | -60.185 | +0.05 | +5.26 | +207.38 |
| Se7 | -59.963 | -0.17 | +8.97 | +92.40 |
| Se8 | -60.312 | +0.18 | +3.71 | +170.11 |
| N1 | -126.726 | +0.62 | -1.81 | -111.19 |
| N2 | -126.506 | +0.40 | -2.12 | -142.02 |
| N3 | -126.522 | +0.42 | -1.99 | -237.59 |
| N4 | -124.325 | -1.78 | +24.43 | +128.18 |
| N5 | -126.896 | +0.79 | -1.11 | -178.52 |
| N6 | -126.725 | +0.62 | -1.08 | -90.92 |
| N7 | -124.054 | -2.05 | +20.40 | +84.75 |
| N8 | -126.620 | +0.52 | -0.94 | -224.60 |
| N9 | -124.233 | -1.87 | +24.02 | +102.86 |
| N10 | -126.628 | +0.52 | -1.28 | -223.87 |
| N11 | -126.536 | +0.43 | -1.15 | -228.00 |
| N12 | -126.644 | +0.54 | -0.57 | -176.55 |
| N13 | -126.640 | +0.54 | -1.04 | -194.46 |
| N14 | -126.548 | +0.44 | -1.81 | -209.57 |
| N15 | -126.905 | +0.80 | -0.38 | -161.82 |
| N16 | -126.526 | +0.42 | – | -231.88 |
| N17 | -126.487 | +0.38 | -2.49 | -180.49 |
| N18 | -124.349 | -1.75 | +23.41 | +164.83 |

The Madelung potentials are Ewald sums over point charges at the other nuclei. A higher one binds electrons more tightly, but it leaves out the atom's own charge and the shapes of its neighbours, so it need not follow small shifts. Their energy, E = ½ Σ qV, is -4.61 eV per atom with the Bader charges and 131.99 with the nominal ones.

## Powder patterns and thermal motion of polymorph S12

DFT here is VASP in r²SCAN+rVV10.

The phonons here are calculated in the learned interatomic potential that was used for the structure search.

A powder pattern is how a laboratory would recognise the phase. The lines' places follow from the cell by Bragg's law, λ = 2d sin θ, and their strengths from the structure factor F = Σ f·exp(−2π² g·U·g)·exp(2πi g·r), summed over the atoms. Here g is the reciprocal vector of length 1/d, r an atom's place, U its tensor of mean square displacements, and f its scattering strength. For X-rays f starts at the atomic number and falls with sin θ/λ, and for neutrons it's a fixed length, which doesn't grow with the atomic number. Both come from standard tables for neutral, natural atoms. The wavelength is set to λ = 1.5406 Å (copper Kα₁) throughout.

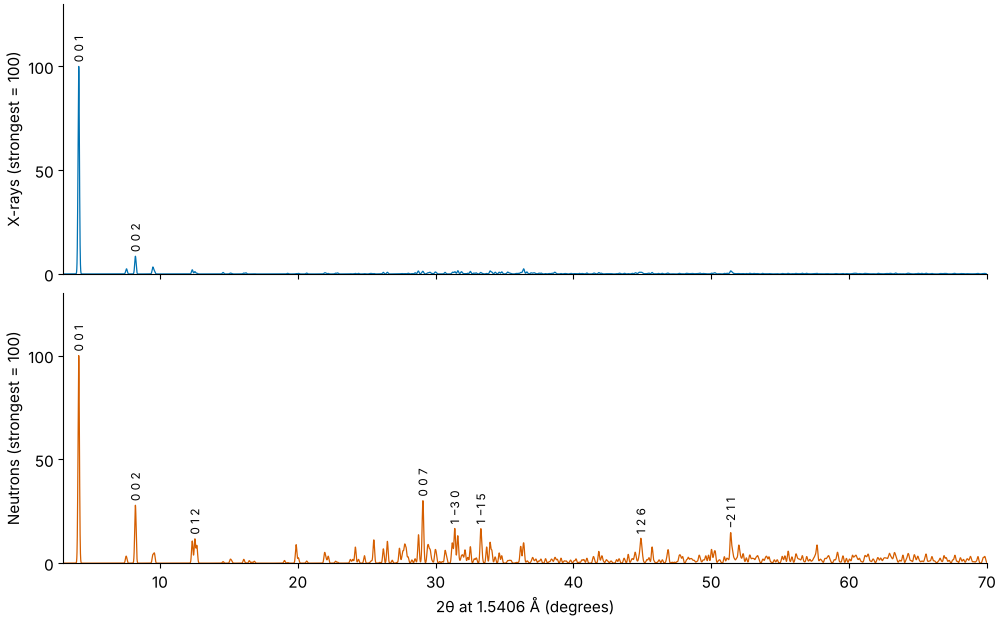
The calculated powder pattern of S12, for X-rays (top) and neutrons (bottom). Lines are given a full width of 0.12°, and some strong peaks are labelled, in the conventional cell of S12, by the reflection that adds the most at their top.

### Polymorph S12

DFT's static cell, in P1, has a = 3.553, b = 12.264 and c = 22.300 Å, with α = 104.4°, β = 93.5° and γ = 98.2°. No thermal expansion could be calculated for it, so that cell is used, and a warm sample's lines would shift.

Its harmonic phonons in the learned potential aren't all real as interpolated, so no thermal factors are applied, and the lines at high angles are too strong.

#### The strongest X-ray line, worked through

For 0 0 1, d = 21.4876 Å, so 2θ = 4.11° and sin θ/λ = 0.0233 per Å. Each element's sum is over its atoms in the calculated cell of 40, and holds their phases.

| Element | f (electrons) | Sum, real part | Imaginary part |
| --- | --- | --- | --- |
| N | 6.95 | −9.484 | 0.045 |
| As | 32.82 | 3.518 | −1.251 |
| Se | 33.83 | 3.233 | 2.799 |
| Sb | 50.75 | 1.204 | −1.097 |
| Ta | 72.69 | 1.228 | 4.671 |

Adding f times each sum gives |F| = 458.0 electrons. The line's strength is |F|² times the number of equivalent reflections, 2, times the Lorentz and polarisation factor (1 + cos²2θ)/(sin²θ·cos θ) = 1553.3. Neutrons have the same form without the factor 1 + cos²2θ.

#### Lines

From 2θ = 3.1° to 70°, 254 distinct reflections reach 1% of the strongest for X-rays or for neutrons. These are the 150 strongest. Reflections that overlap are listed apart.

| h k l | d (Å) | 2θ (°) | Equivalents | X-ray F (electrons) | X-ray strength (strongest = 100) | Neutron F (fm) | Neutron strength (strongest = 100) |
| --- | --- | --- | --- | --- | --- | --- | --- |
| 0 0 1 | 21.4876 | 4.11 | 2 | 458.0 | 100.0 | 47.6 | 100.0 |
| 0 1 0 | 11.7168 | 7.54 | 2 | 68.6 | 0.7 | 13.7 | 2.5 |
| 0 1 −1 | 11.6436 | 7.59 | 2 | 119.9 | 2.0 | 9.9 | 1.3 |
| 0 0 2 | 10.7438 | 8.22 | 2 | 268.3 | 8.5 | 50.2 | 27.9 |
| 0 1 1 | 9.3153 | 9.49 | 2 | 190.7 | 3.2 | 21.2 | 3.8 |
| 0 1 −2 | 9.2059 | 9.60 | 2 | 125.3 | 1.4 | 23.7 | 4.6 |
| 0 0 3 | 7.1625 | 12.35 | 2 | 196.1 | 2.0 | 46.5 | 10.7 |
| 0 1 2 | 7.0542 | 12.54 | 2 | 147.9 | 1.1 | 49.1 | 11.6 |
| 0 1 −3 | 6.9750 | 12.68 | 2 | 82.9 | 0.3 | 42.2 | 8.3 |
| 0 2 0 | 5.8584 | 15.11 | 2 | 103.8 | 0.4 | 22.9 | 1.7 |
| 0 1 3 | 5.5049 | 16.09 | 2 | 119.2 | 0.4 | 25.0 | 1.8 |
| 0 1 4 | 4.4617 | 19.88 | 2 | 94.2 | 0.2 | 67.8 | 8.9 |
| 0 1 −5 | 4.4255 | 20.05 | 2 | 120.8 | 0.3 | 36.5 | 2.5 |
| 0 2 3 | 4.0465 | 21.95 | 2 | 165.3 | 0.4 | 53.7 | 4.6 |
| 0 2 −5 | 3.9986 | 22.21 | 2 | 125.6 | 0.2 | 46.2 | 3.3 |
| 0 1 5 | 3.7320 | 23.82 | 2 | 86.4 | 0.1 | 36.2 | 1.8 |
| 0 1 −6 | 3.7060 | 23.99 | 2 | 56.6 | 0.0 | 36.7 | 1.8 |
| 0 3 1 | 3.6774 | 24.18 | 2 | 138.8 | 0.3 | 76.5 | 7.7 |
| 0 3 −4 | 3.6436 | 24.41 | 2 | 151.5 | 0.3 | 37.6 | 1.8 |
| 0 0 6 | 3.5813 | 24.84 | 2 | 104.3 | 0.1 | 53.3 | 3.6 |
| 0 2 −6 | 3.4875 | 25.52 | 2 | 134.0 | 0.2 | 95.9 | 11.0 |
| 0 3 2 | 3.3969 | 26.21 | 2 | 235.5 | 0.6 | 76.8 | 6.7 |
| −1 1 2 | 3.3617 | 26.49 | 2 | 134.7 | 0.2 | 44.3 | 2.2 |
| 0 3 −5 | 3.3597 | 26.51 | 2 | 237.9 | 0.6 | 87.0 | 8.4 |
| 1 1 −1 | 3.2548 | 27.38 | 2 | 52.9 | 0.0 | 82.1 | 7.0 |
| 1 1 −2 | 3.2249 | 27.64 | 2 | 46.0 | 0.0 | 68.8 | 4.9 |
| 1 1 0 | 3.2112 | 27.76 | 2 | 124.3 | 0.2 | 89.1 | 8.1 |
| 0 1 6 | 3.1993 | 27.86 | 2 | 84.6 | 0.1 | 81.1 | 6.6 |
| −1 1 3 | 3.1827 | 28.01 | 2 | 109.1 | 0.1 | 47.6 | 2.3 |
| 1 1 −3 | 3.1275 | 28.52 | 2 | 181.7 | 0.3 | 43.2 | 1.8 |
| 1 1 1 | 3.1026 | 28.75 | 2 | 166.7 | 0.3 | 61.3 | 3.6 |
| 0 2 5 | 3.1005 | 28.77 | 2 | 267.7 | 0.7 | 100.2 | 9.5 |
| 0 0 7 | 3.0697 | 29.07 | 2 | 115.5 | 0.1 | 101.4 | 9.6 |
| 0 3 −6 | 3.0686 | 29.08 | 2 | 293.5 | 0.8 | 76.9 | 5.5 |
| 0 2 −7 | 3.0682 | 29.08 | 2 | 56.2 | 0.0 | 94.7 | 8.3 |
| −1 2 2 | 3.0641 | 29.12 | 2 | 191.8 | 0.3 | 98.1 | 8.9 |
| 0 4 −2 | 3.0342 | 29.41 | 2 | 204.3 | 0.4 | 82.1 | 6.1 |
| 1 0 3 | 3.0260 | 29.50 | 2 | 213.7 | 0.4 | 82.3 | 6.1 |
| 1 −2 3 | 3.0158 | 29.60 | 2 | 295.1 | 0.7 | 74.7 | 5.0 |
| 0 4 −1 | 3.0094 | 29.66 | 2 | 110.2 | 0.1 | 48.7 | 2.1 |
| 1 1 −4 | 2.9794 | 29.97 | 2 | 307.1 | 0.8 | 77.6 | 5.3 |
| −1 1 4 | 2.9710 | 30.05 | 2 | 245.7 | 0.5 | 66.6 | 3.9 |
| 1 −1 4 | 2.9105 | 30.69 | 2 | 250.2 | 0.5 | 70.7 | 4.2 |
| −1 2 3 | 2.9011 | 30.80 | 2 | 24.3 | 0.0 | 57.4 | 2.8 |
| 1 2 −2 | 2.8649 | 31.19 | 2 | 88.2 | 0.1 | 85.4 | 6.0 |
| 1 2 −1 | 2.8612 | 31.24 | 2 | 251.5 | 0.5 | 60.4 | 3.0 |
| 1 0 −5 | 2.8570 | 31.28 | 2 | 209.2 | 0.3 | 49.8 | 2.0 |
| 1 −3 0 | 2.8475 | 31.39 | 2 | 298.1 | 0.7 | 130.6 | 13.7 |
| 1 −2 4 | 2.8441 | 31.43 | 2 | 253.6 | 0.5 | 66.0 | 3.5 |
| 1 −3 2 | 2.8297 | 31.59 | 2 | 56.7 | 0.0 | 74.3 | 4.4 |
| 0 3 4 | 2.8273 | 31.62 | 2 | 454.4 | 1.5 | 106.9 | 9.1 |
| 0 1 7 | 2.7959 | 31.99 | 2 | 65.9 | 0.0 | 61.2 | 2.9 |
| −1 3 1 | 2.7837 | 32.13 | 2 | 89.1 | 0.1 | 75.1 | 4.4 |
| 1 1 3 | 2.7661 | 32.34 | 2 | 220.0 | 0.3 | 60.0 | 2.7 |
| −1 1 5 | 2.7505 | 32.53 | 2 | 365.7 | 0.9 | 93.5 | 6.6 |
| 1 −1 5 | 2.6906 | 33.27 | 2 | 315.6 | 0.7 | 136.3 | 13.4 |
| 0 0 8 | 2.6859 | 33.33 | 2 | 103.0 | 0.1 | 84.8 | 5.2 |
| 1 −2 5 | 2.6571 | 33.70 | 2 | 183.3 | 0.2 | 93.3 | 6.1 |
| 0 4 2 | 2.6556 | 33.72 | 2 | 49.8 | 0.0 | 49.7 | 1.7 |
| 1 0 −6 | 2.6383 | 33.95 | 2 | 316.7 | 0.6 | 100.0 | 7.0 |
| 1 −3 4 | 2.6373 | 33.97 | 2 | 352.8 | 0.8 | 64.6 | 2.9 |
| 0 4 −6 | 2.6285 | 34.08 | 2 | 375.0 | 0.9 | 92.0 | 5.9 |
| 1 2 −5 | 2.6094 | 34.34 | 2 | 346.0 | 0.7 | 56.5 | 2.2 |
| 1 0 5 | 2.5889 | 34.62 | 2 | 336.0 | 0.7 | 83.4 | 4.7 |
| 1 1 4 | 2.5768 | 34.79 | 2 | 222.4 | 0.3 | 50.8 | 1.7 |
| 0 3 5 | 2.5750 | 34.81 | 2 | 351.8 | 0.7 | 54.3 | 2.0 |
| 0 1 8 | 2.4808 | 36.18 | 2 | 82.0 | 0.0 | 73.5 | 3.3 |
| 1 −1 6 | 2.4802 | 36.19 | 2 | 240.1 | 0.3 | 77.1 | 3.7 |
| 1 −2 6 | 2.4694 | 36.35 | 2 | 129.9 | 0.1 | 63.7 | 2.5 |
| 0 2 7 | 2.4671 | 36.39 | 2 | 88.5 | 0.0 | 54.7 | 1.8 |
| 0 4 −7 | 2.4648 | 36.42 | 2 | 394.8 | 0.8 | 81.9 | 4.1 |
| −1 3 4 | 2.4098 | 37.28 | 2 | 160.5 | 0.1 | 57.2 | 1.9 |
| 1 −4 4 | 2.3670 | 37.98 | 2 | 188.0 | 0.2 | 61.5 | 2.1 |
| 0 3 −9 | 2.3250 | 38.70 | 2 | 288.7 | 0.4 | 54.7 | 1.6 |
| −1 4 2 | 2.3171 | 38.83 | 2 | 111.2 | 0.1 | 57.5 | 1.8 |
| 1 2 4 | 2.3019 | 39.10 | 2 | 161.0 | 0.1 | 57.1 | 1.8 |
| 1 0 −8 | 2.2418 | 40.19 | 2 | 191.7 | 0.2 | 63.0 | 2.0 |
| 1 0 7 | 2.2005 | 40.98 | 2 | 326.6 | 0.4 | 69.0 | 2.4 |
| 1 2 −8 | 2.1776 | 41.43 | 2 | 91.2 | 0.0 | 58.7 | 1.7 |
| −1 1 8 | 2.1573 | 41.84 | 2 | 338.2 | 0.5 | 101.0 | 4.9 |
| 1 −5 4 | 2.0953 | 43.14 | 2 | 199.0 | 0.1 | 60.7 | 1.7 |
| 1 1 7 | 2.0571 | 43.98 | 2 | 224.5 | 0.2 | 98.3 | 4.2 |
| 1 −5 5 | 2.0431 | 44.30 | 2 | 278.7 | 0.3 | 62.9 | 1.7 |
| 1 2 −9 | 2.0375 | 44.43 | 2 | 98.3 | 0.0 | 65.8 | 1.9 |
| 1 3 4 | 2.0352 | 44.48 | 2 | 183.1 | 0.1 | 71.2 | 2.2 |
| 1 0 8 | 2.0341 | 44.50 | 2 | 289.8 | 0.3 | 61.4 | 1.6 |
| 0 1 10 | 2.0219 | 44.79 | 2 | 253.8 | 0.2 | 63.4 | 1.7 |
| 1 2 6 | 2.0175 | 44.89 | 2 | 343.7 | 0.4 | 135.4 | 7.7 |
| 0 6 −2 | 2.0162 | 44.92 | 2 | 200.5 | 0.1 | 64.2 | 1.7 |
| 0 1 −11 | 2.0140 | 44.97 | 2 | 334.9 | 0.4 | 90.5 | 3.4 |
| 0 6 −1 | 1.9922 | 45.49 | 2 | 323.3 | 0.3 | 76.9 | 2.4 |
| 0 6 −5 | 1.9836 | 45.70 | 2 | 305.1 | 0.3 | 67.3 | 1.9 |
| −1 3 7 | 1.9829 | 45.72 | 2 | 354.0 | 0.4 | 119.7 | 5.9 |
| 0 6 −6 | 1.9406 | 46.77 | 2 | 248.4 | 0.2 | 64.9 | 1.7 |
| 1 −3 9 | 1.9360 | 46.89 | 2 | 262.6 | 0.2 | 105.7 | 4.4 |
| 1 2 −10 | 1.9062 | 47.67 | 2 | 312.7 | 0.3 | 86.5 | 2.8 |
| 1 −5 7 | 1.9030 | 47.76 | 2 | 118.6 | 0.0 | 83.2 | 2.6 |
| −1 4 6 | 1.8964 | 47.93 | 2 | 202.7 | 0.1 | 89.9 | 3.0 |
| 1 4 3 | 1.8812 | 48.34 | 2 | 231.3 | 0.2 | 84.7 | 2.7 |
| 1 5 −3 | 1.8762 | 48.48 | 2 | 212.4 | 0.1 | 66.0 | 1.6 |
| 1 −6 2 | 1.8726 | 48.58 | 2 | 242.3 | 0.2 | 70.1 | 1.8 |
| 1 −4 9 | 1.8533 | 49.12 | 2 | 164.0 | 0.1 | 70.8 | 1.8 |
| 1 −2 10 | 1.8359 | 49.62 | 2 | 182.2 | 0.1 | 90.1 | 2.9 |
| 1 3 −10 | 1.8292 | 49.81 | 2 | 187.9 | 0.1 | 104.4 | 3.8 |
| 0 6 −8 | 1.8218 | 50.03 | 2 | 235.7 | 0.1 | 86.5 | 2.6 |
| 1 −6 5 | 1.8217 | 50.03 | 2 | 255.9 | 0.2 | 91.9 | 3.0 |
| 1 5 −6 | 1.8153 | 50.22 | 2 | 302.7 | 0.2 | 94.7 | 3.1 |
| 1 −3 10 | 1.8125 | 50.30 | 2 | 385.3 | 0.4 | 113.4 | 4.5 |
| −1 4 7 | 1.7907 | 50.96 | 2 | 232.8 | 0.1 | 94.8 | 3.1 |
| 1 2 −11 | 1.7849 | 51.13 | 2 | 347.9 | 0.3 | 75.9 | 1.9 |
| −2 1 1 | 1.7759 | 51.41 | 2 | 735.4 | 1.4 | 202.9 | 13.8 |
| 2 −1 0 | 1.7728 | 51.51 | 2 | 486.4 | 0.6 | 103.5 | 3.6 |
| 1 5 −7 | 1.7717 | 51.54 | 2 | 252.4 | 0.2 | 72.2 | 1.7 |
| 0 6 3 | 1.7704 | 51.58 | 2 | 143.7 | 0.1 | 72.4 | 1.7 |
| 0 5 6 | 1.7615 | 51.86 | 2 | 181.1 | 0.1 | 72.5 | 1.7 |
| 2 −1 1 | 1.7579 | 51.98 | 2 | 220.1 | 0.1 | 99.1 | 3.2 |
| 2 −2 0 | 1.7566 | 52.02 | 2 | 129.0 | 0.0 | 105.6 | 3.7 |
| −2 2 1 | 1.7540 | 52.10 | 2 | 57.5 | 0.0 | 74.8 | 1.8 |
| 2 −2 1 | 1.7476 | 52.31 | 2 | 114.9 | 0.0 | 85.7 | 2.4 |
| −2 1 3 | 1.7464 | 52.34 | 2 | 237.2 | 0.1 | 81.9 | 2.2 |
| 0 7 −3 | 1.7333 | 52.77 | 2 | 253.8 | 0.2 | 86.3 | 2.4 |
| 0 7 −5 | 1.7188 | 53.25 | 2 | 182.6 | 0.1 | 76.2 | 1.8 |
| 1 −1 11 | 1.6912 | 54.19 | 2 | 145.4 | 0.0 | 95.7 | 2.8 |
| 1 2 9 | 1.6584 | 55.35 | 2 | 130.5 | 0.0 | 89.6 | 2.4 |
| 1 −4 11 | 1.6518 | 55.59 | 2 | 178.4 | 0.1 | 102.1 | 3.1 |
| 0 5 −12 | 1.6450 | 55.84 | 2 | 161.9 | 0.1 | 75.1 | 1.7 |
| 2 1 2 | 1.6361 | 56.17 | 2 | 108.0 | 0.0 | 77.1 | 1.7 |
| 1 −7 0 | 1.6163 | 56.92 | 2 | 348.6 | 0.2 | 79.1 | 1.8 |
| −1 1 12 | 1.6101 | 57.17 | 2 | 137.4 | 0.0 | 77.7 | 1.7 |
| 2 1 3 | 1.5976 | 57.65 | 2 | 118.7 | 0.0 | 93.3 | 2.4 |
| −1 4 9 | 1.5963 | 57.70 | 2 | 207.6 | 0.1 | 127.2 | 4.5 |
| 0 1 −14 | 1.5757 | 58.53 | 2 | 26.7 | 0.0 | 80.1 | 1.7 |
| 1 4 −12 | 1.5608 | 59.14 | 2 | 193.8 | 0.1 | 78.9 | 1.7 |
| 1 −4 12 | 1.5604 | 59.16 | 2 | 145.9 | 0.0 | 98.0 | 2.6 |
| 2 −4 5 | 1.5450 | 59.81 | 2 | 281.3 | 0.1 | 92.5 | 2.3 |
| 0 0 14 | 1.5348 | 60.25 | 2 | 95.0 | 0.0 | 99.6 | 2.6 |
| −2 3 6 | 1.5289 | 60.51 | 2 | 212.0 | 0.1 | 87.1 | 2.0 |
| −1 4 10 | 1.5089 | 61.39 | 2 | 254.2 | 0.1 | 90.6 | 2.1 |
| 2 −5 5 | 1.4774 | 62.85 | 2 | 237.5 | 0.1 | 81.6 | 1.6 |
| −2 5 3 | 1.4684 | 63.28 | 2 | 46.8 | 0.0 | 101.0 | 2.5 |
| −2 1 9 | 1.4677 | 63.31 | 2 | 57.1 | 0.0 | 86.9 | 1.8 |
| −2 4 6 | 1.4505 | 64.15 | 2 | 228.5 | 0.1 | 86.4 | 1.8 |
| 2 −5 6 | 1.4480 | 64.28 | 2 | 348.3 | 0.2 | 93.0 | 2.1 |
| −1 3 12 | 1.4466 | 64.35 | 2 | 82.3 | 0.0 | 84.6 | 1.7 |
| 2 −1 8 | 1.4390 | 64.73 | 2 | 52.3 | 0.0 | 107.7 | 2.7 |
| 2 3 −8 | 1.4338 | 64.99 | 2 | 298.5 | 0.1 | 101.5 | 2.4 |
| 2 −4 8 | 1.4220 | 65.60 | 2 | 288.2 | 0.1 | 94.0 | 2.0 |
| 2 −1 9 | 1.3828 | 67.71 | 2 | 177.5 | 0.0 | 87.5 | 1.7 |
| 0 4 −16 | 1.3630 | 68.82 | 2 | 103.4 | 0.0 | 102.0 | 2.2 |
| 0 9 −5 | 1.3474 | 69.74 | 2 | 227.9 | 0.1 | 103.7 | 2.3 |

### Limits

Texture, absorption, anomalous scattering and diffuse scattering are left out. No thermal factors or expansion could be calculated for S12, since too many of its interpolated phonons in the learned potential are imaginary.

## Optical properties of Ta5Sb4As5Se8N18 in polymorph S12

It is one ordered structure, in space group P1.

#### Set-up

The cell has 40 atoms, and these vectors in Å, which fix the axes x, y and z and all fractional coordinates: a₁ = (3.5525, -0.0007, 0.0040); a₂ = (-1.7511, 12.1381, -0.0002); a₃ = (-1.3747, -5.8143, 21.4852). The ground state is that of r²SCAN+rVV10 in VASP, at 600 eV on a 10×3×2 mesh, with 338 valence electrons.

```
       N       E                     dE             d eps       ncg     rms          rms(c)
DAV:   1    -0.715737036795E+03   -0.71574E+03   -0.13145E+01 24056   0.203E+01    0.787E+01
DAV:   2    -0.715402526178E+03    0.33451E+00   -0.16891E+00 25168   0.128E+01    0.535E+01
DAV:   3    -0.715554735474E+03   -0.15221E+00   -0.14337E+00 24816   0.932E+00    0.647E+00
DAV:   4    -0.715399764811E+03    0.15497E+00   -0.39033E-01 23944   0.542E+00    0.134E+00
DAV:   5    -0.715409290144E+03   -0.95253E-02   -0.14750E-01 25480   0.180E+00    0.122E+00
DAV:   6    -0.715410209752E+03   -0.91961E-03   -0.41637E-02 23816   0.120E+00    0.392E-01
DAV:   7    -0.715408510756E+03    0.16990E-02   -0.17673E-02 23872   0.754E-01    0.527E-01
DAV:   8    -0.715409069301E+03   -0.55854E-03   -0.53414E-03 25560   0.367E-01    0.172E-01
DAV:   9    -0.715409117951E+03   -0.48650E-04   -0.16364E-03 22336   0.213E-01    0.769E-02
DAV:  10    -0.715409158719E+03   -0.40769E-04   -0.59694E-04 19928   0.108E-01    0.474E-02
DAV:  11    -0.715409173347E+03   -0.14627E-04   -0.17469E-04 15856   0.688E-02    0.407E-02
DAV:  12    -0.715409172481E+03    0.86594E-06   -0.52830E-05 11752   0.581E-02
   1 F= -.71540917E+03 E0= -.71539807E+03  d E =-.222068E-01
```

Its density was then held while many empty bands were found on other meshes. ε₂ is the sum of the squared dipoles of all the vertical transitions at each energy, broadened by Gaussians of 0.2 eV, and ε₁ follows from it by the Kramers–Kronig relation. This treats electrons and holes as independent, so it has no excitons, no local fields and no transitions that need a phonon. These are the optical run's main settings.

```
ENCUT = 600
NBANDS = 430
ISMEAR = 0
SIGMA = 0.2
METAGGA = R2SCAN
LUSE_VDW = True
BPARAM = 11.95
CPARAM = 0.0093
ICHARG = 11
LOPTICS = True
OMEGAMAX = 120
NEDOS = 12001
CSHIFT = 0.01
```

#### Convergence

Bands cross the Fermi level, so there is no gap, and the free electrons screen light with a plasma energy ωp, which their velocities at the Fermi level set. The run has no spin. Magnetic order or a larger cell, which it doesn't allow, could open a gap. A run is complete up to its top band's lowest level, measured from the Fermi level, and VASP rounds the number of bands up to suit its processors.

On the 5×2×2 mesh VASP gives this tensor of ωp², in eV²:

```
 plasma frequency squared (from intraband transitions)
       1.940       0.108       0.002
       0.108       0.030       0.000
       0.002       0.000       0.000
```

On the 6×2×2 mesh VASP gives this tensor of ωp², in eV²:

```
 plasma frequency squared (from intraband transitions)
      10.484       0.073       0.012
       0.073       0.046       0.000
       0.012       0.000       0.000
```

On the 7×2×2 mesh VASP gives this tensor of ωp², in eV²:

```
 plasma frequency squared (from intraband transitions)
       3.495       0.018       0.004
       0.018       0.035       0.000
       0.004       0.000       0.000
```

| Mesh | Distinct points | Bands | Complete to (eV) | ωp² along x (eV²) | Along y | Along z |
| --- | --- | --- | --- | --- | --- | --- |
| 5×2×2 | 12 | 432 | 22.33 | 1.94 | 0.03 | 0.00 |
| 6×2×2 | 16 | 432 | 22.25 | 10.48 | 0.05 | 0.00 |
| 7×2×2 | 16 | 432 | 22.24 | 3.50 | 0.04 | 0.00 |

A metal's sums are rough, so the meshes are averaged. The free electrons add −ωp² / (ω (ω + iγ)) to the tensor, with an assumed damping γ of 0.1 eV. VASP's mean ωp² is 1.781 eV², whose root is 1.33 eV.

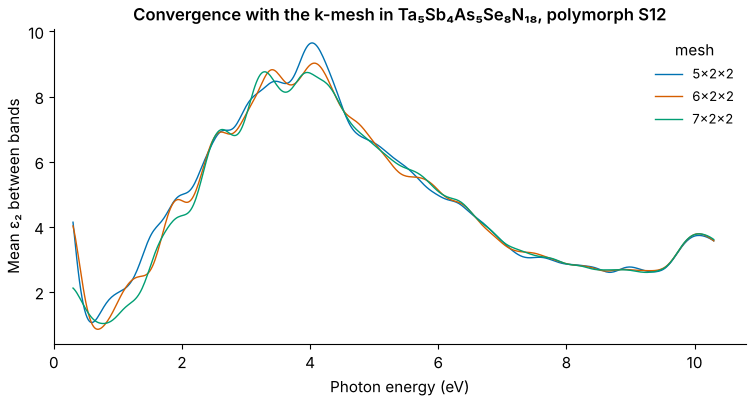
The mean ε₂ of transitions between bands on each k-mesh, as calculated, with no shift and no further smoothing.

#### The spectrum

 These are rows of VASP's imaginary part, every 0.1 eV and then every 0.5, on the 7×2×2 mesh, which has only the transitions between bands.

```
  frequency dependent IMAGINARY DIELECTRIC FUNCTION (independent particle, no local field effects) density-density
     E(ev)      X         Y         Z
    0.100000    1.985820    1.354181    0.632783
    0.200000    2.680738    2.398159    1.077793
    0.300000    2.381008    2.841903    1.133238
    0.400000    1.937124    2.669795    0.887137
    0.500000    1.532969    2.199845    0.680649
    0.600000    1.122180    1.761297    0.691893
    0.700000    0.903044    1.448703    0.808525
    0.800000    0.995862    1.225941    0.876966
    0.900000    1.285394    1.134238    0.905709
    1.000000    1.586883    1.245903    1.025424
    1.100000    1.738279    1.451542    1.298351
    1.200000    1.749548    1.607849    1.616752
    1.300000    1.895367    1.806164    1.832541
    1.400000    2.425369    2.280714    1.903411
    1.500000    3.260135    3.068256    1.912786
    1.600000    4.112853    3.823211    1.957106
    1.700000    4.775197    4.268411    2.100264
    1.800000    5.128031    4.549202    2.413681
    1.900000    5.070736    4.837927    2.838841
    2.000000    4.809131    5.047084    3.166657
    2.100000    4.783770    5.154139    3.359919
    2.200000    5.091443    5.552505    3.664485
    2.300000    5.473205    6.577797    4.209823
    2.400000    5.802518    7.862228    4.812637
    2.500000    6.110222    8.745679    5.304969
    2.600000    6.270854    8.984007    5.668196
    2.700000    6.221641    8.720138    5.854189
    2.800000    6.290854    8.257970    5.869345
    2.900000    6.835100    8.002473    5.897945
    3.000000    7.817233    8.282927    6.084202
    3.100000    8.905151    8.989032    6.331845
    3.200000    9.784291    9.541649    6.480480
    3.300000   10.223527    9.550811    6.502949
    3.400000   10.063531    9.236116    6.447786
    3.500000    9.500772    8.974245    6.408162
    3.600000    9.030702    8.872982    6.501590
    3.700000    8.977958    8.917516    6.750542
    3.800000    9.340557    9.083326    7.010979
    3.900000    9.797985    9.208144    7.107221
    4.000000    9.954325    9.138417    7.063349
    4.100000    9.850680    8.943663    7.021876
    4.200000    9.694284    8.780156    6.990718
    4.300000    9.339511    8.686465    6.908715
    4.400000    8.669521    8.542082    6.810065
    4.500000    7.918537    8.224680    6.741481
    4.600000    7.387543    7.795514    6.662066
    4.700000    7.142696    7.390887    6.558229
    4.800000    6.998205    7.065037    6.482132
    4.900000    6.750411    6.868957    6.413443
    5.000000    6.388372    6.835216    6.289722
    5.100000    6.038314    6.839493    6.137486
    5.200000    5.788960    6.707843    6.028219
    5.300000    5.611180    6.432181    6.005469
    5.400000    5.425258    6.145343    6.083308
    5.500000    5.249118    5.931281    6.204633
    5.600000    5.151320    5.769285    6.248542
    5.700000    5.093397    5.627262    6.147315
    5.800000    4.977622    5.486386    5.936208
    5.900000    4.755761    5.343804    5.710423
    6.000000    4.475358    5.220989    5.558734
    6.100000    4.251785    5.112733    5.493591
    6.200000    4.178528    4.997688    5.461650
    6.300000    4.239774    4.845455    5.368519
    6.400000    4.298186    4.631418    5.128689
    6.500000    4.233916    4.408231    4.784515
    6.600000    4.071921    4.238708    4.469953
    6.700000    3.897209    4.111804    4.254979
    6.800000    3.708552    3.995084    4.093165
    6.900000    3.467319    3.857600    3.916597
    7.000000    3.235410    3.674209    3.758020
    7.100000    3.115466    3.460678    3.677811
    7.200000    3.097637    3.264642    3.635397
    7.300000    3.103354    3.112421    3.564322
    7.400000    3.099409    2.993483    3.468220
    7.500000    3.071902    2.907670    3.393234
    7.600000    3.009920    2.872387    3.368186
    7.700000    2.933356    2.874367    3.365808
    7.800000    2.840884    2.876910    3.318247
    7.900000    2.718602    2.878184    3.201161
    8.000000    2.612863    2.898962    3.073110
    8.100000    2.576549    2.926761    2.983250
    8.200000    2.592807    2.919613    2.903438
    8.300000    2.618527    2.858632    2.799784
    8.400000    2.629005    2.782567    2.706723
    8.500000    2.607856    2.746386    2.680546
    8.600000    2.561118    2.743253    2.720346
    8.700000    2.525039    2.720092    2.786182
    8.800000    2.524481    2.672777    2.840475
    8.900000    2.531757    2.648684    2.855754
    9.000000    2.495054    2.655634    2.835714
    9.100000    2.411252    2.664294    2.810752
    9.200000    2.333432    2.679369    2.793972
    9.300000    2.314105    2.729949    2.764625
    9.400000    2.355423    2.842109    2.697125
    9.500000    2.416475    3.063746    2.618108
    9.600000    2.480947    3.454852    2.623185
    9.700000    2.566781    4.011611    2.760126
    9.800000    2.657780    4.616319    2.953539
    9.900000    2.712920    5.096802    3.111106
   10.000000    2.721289    5.367602    3.192338
   10.100000    2.690762    5.460061    3.188362
   10.200000    2.633833    5.413836    3.125327
   10.300000    2.568385    5.226063    3.032354
   10.500000    2.402714    4.376894    2.746795
   11.000000    1.891416    2.271521    1.917166
   11.500000    1.402297    1.393584    1.612324
   12.000000    1.687808    1.258496    1.753013
   12.500000    2.136219    1.498476    2.111506
   13.000000    1.447954    1.102929    1.514248
   13.500000    0.887268    0.876825    0.992591
   14.000000    0.848772    0.777999    0.852295
   14.500000    0.815801    0.698248    0.788371
   15.000000    0.773534    0.612939    0.757399
   15.500000    0.712490    0.577668    0.672286
   16.000000    0.669193    0.554891    0.635393
   16.500000    0.655238    0.539132    0.613605
   17.000000    0.608117    0.499608    0.563524
   17.500000    0.629462    0.480297    0.532719
   18.000000    0.590988    0.454868    0.525008
   18.500000    0.507038    0.433192    0.484317
   19.000000    0.448542    0.403552    0.453965
   19.500000    0.395897    0.373121    0.418030
   20.000000    0.385792    0.372354    0.392861
   20.500000    0.354719    0.345973    0.362189
   21.000000    0.345237    0.336805    0.375395
   21.500000    0.321826    0.324606    0.345077
   22.000000    0.309569    0.316708    0.326562
```

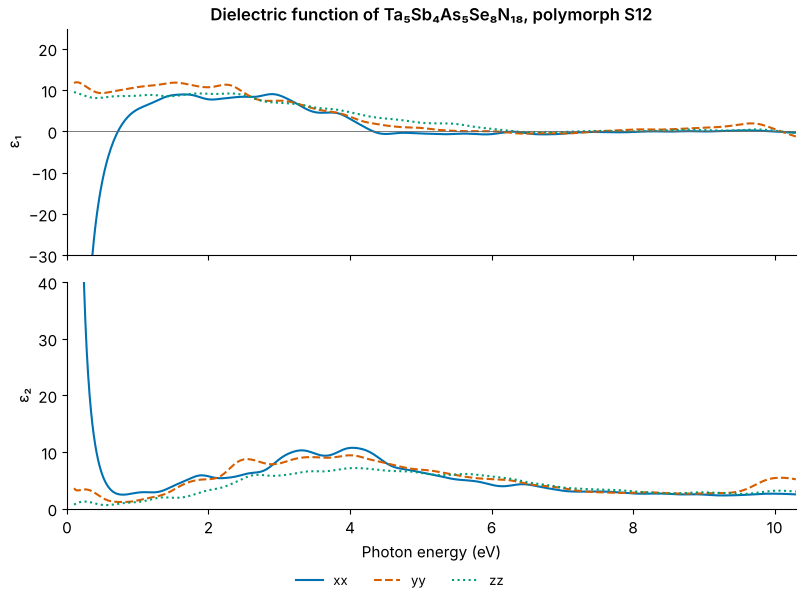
The real (top) and imaginary (bottom) diagonal parts of the dielectric tensor from independent transitions in r²SCAN+rVV10, with the free electrons' term. It is drawn from 0.1 eV, with the scales cut.

The table gives the tensor that results, in the axes above, each value as a mean over 0.02 eV. The complex index is n + ik = √ε, the absorption coefficient is α = 4πk/λ, and the reflectance face on is |(√ε − 1)/(√ε + 1)|². In the table n, k and α are those of the mean of the tensor's diagonal, and R is the mean over its three principal polarisations.

| Energy (eV) | ε₁ xx | ε₁ yy | ε₁ zz | ε₂ xx | ε₂ yy | ε₂ zz | n | k | α (1/µm) | R (%) |
| --- | --- | --- | --- | --- | --- | --- | --- | --- | --- | --- |
| 0.2 | -93.63 | 11.56 | 8.94 | 60.76 | 3.32 | 1.21 | 2.037 | 5.341 | 10.83 | 48.7 |
| 0.3 | -44.14 | 10.46 | 8.34 | 23.53 | 3.34 | 1.22 | 1.443 | 3.245 | 9.87 | 46.9 |
| 0.4 | -23.24 | 9.52 | 8.06 | 11.24 | 2.75 | 0.92 | 1.309 | 1.898 | 7.69 | 44.9 |
| 0.5 | -12.04 | 9.24 | 8.14 | 5.98 | 1.93 | 0.67 | 1.605 | 0.891 | 4.52 | 42.9 |
| 0.6 | -5.21 | 9.47 | 8.36 | 3.61 | 1.39 | 0.66 | 2.100 | 0.449 | 2.73 | 38.7 |
| 0.7 | -0.74 | 9.81 | 8.50 | 2.67 | 1.21 | 0.82 | 2.441 | 0.321 | 2.28 | 27.1 |
| 0.8 | 2.22 | 10.09 | 8.53 | 2.48 | 1.19 | 1.00 | 2.652 | 0.293 | 2.38 | 21.5 |
| 0.9 | 4.14 | 10.40 | 8.53 | 2.63 | 1.25 | 1.10 | 2.789 | 0.297 | 2.71 | 22.8 |
| 1.0 | 5.34 | 10.70 | 8.62 | 2.85 | 1.46 | 1.18 | 2.884 | 0.317 | 3.21 | 24.1 |
| 1.1 | 6.12 | 10.90 | 8.76 | 2.92 | 1.75 | 1.38 | 2.951 | 0.342 | 3.81 | 25.0 |
| 1.2 | 6.86 | 11.05 | 8.79 | 2.89 | 2.00 | 1.69 | 3.006 | 0.365 | 4.44 | 25.6 |
| 1.3 | 7.66 | 11.28 | 8.65 | 2.99 | 2.26 | 1.95 | 3.058 | 0.393 | 5.17 | 26.3 |
| 1.4 | 8.37 | 11.57 | 8.48 | 3.41 | 2.67 | 1.99 | 3.108 | 0.433 | 6.15 | 27.1 |
| 1.5 | 8.75 | 11.77 | 8.50 | 4.00 | 3.30 | 1.93 | 3.148 | 0.489 | 7.43 | 27.8 |
| 1.6 | 8.89 | 11.70 | 8.70 | 4.55 | 4.01 | 1.96 | 3.173 | 0.552 | 8.96 | 28.3 |
| 1.7 | 8.90 | 11.40 | 8.95 | 5.09 | 4.58 | 2.17 | 3.184 | 0.620 | 10.68 | 28.9 |
| 1.8 | 8.66 | 11.05 | 9.13 | 5.64 | 4.95 | 2.53 | 3.176 | 0.688 | 12.56 | 29.2 |
| 1.9 | 8.14 | 10.75 | 9.15 | 5.90 | 5.14 | 2.94 | 3.146 | 0.741 | 14.26 | 29.2 |
| 2.0 | 7.73 | 10.66 | 9.07 | 5.72 | 5.21 | 3.27 | 3.119 | 0.759 | 15.38 | 29.0 |
| 2.1 | 7.72 | 10.87 | 9.03 | 5.45 | 5.38 | 3.50 | 3.128 | 0.763 | 16.24 | 29.1 |
| 2.2 | 7.92 | 11.22 | 9.10 | 5.40 | 6.00 | 3.78 | 3.170 | 0.798 | 17.80 | 29.6 |
| 2.3 | 8.10 | 11.18 | 9.16 | 5.51 | 7.10 | 4.24 | 3.201 | 0.877 | 20.45 | 30.4 |
| 2.4 | 8.28 | 10.46 | 9.06 | 5.72 | 8.16 | 4.81 | 3.196 | 0.975 | 23.71 | 31.0 |
| 2.5 | 8.36 | 9.37 | 8.76 | 6.05 | 8.70 | 5.39 | 3.156 | 1.063 | 26.94 | 31.3 |
| 2.6 | 8.31 | 8.35 | 8.23 | 6.30 | 8.69 | 5.83 | 3.092 | 1.123 | 29.59 | 31.3 |
| 2.7 | 8.42 | 7.66 | 7.63 | 6.44 | 8.36 | 5.99 | 3.035 | 1.142 | 31.24 | 31.0 |
| 2.8 | 8.79 | 7.38 | 7.19 | 6.83 | 8.00 | 5.90 | 3.016 | 1.145 | 32.50 | 30.8 |
| 2.9 | 9.00 | 7.37 | 7.00 | 7.69 | 7.85 | 5.80 | 3.028 | 1.175 | 34.53 | 31.1 |
| 3.0 | 8.70 | 7.41 | 6.92 | 8.73 | 7.99 | 5.85 | 3.035 | 1.239 | 37.68 | 31.7 |
| 3.1 | 7.99 | 7.30 | 6.80 | 9.54 | 8.34 | 5.99 | 3.017 | 1.319 | 41.43 | 32.3 |
| 3.2 | 7.12 | 6.95 | 6.65 | 10.06 | 8.73 | 6.17 | 2.977 | 1.397 | 45.31 | 32.8 |
| 3.3 | 6.16 | 6.46 | 6.44 | 10.30 | 8.99 | 6.40 | 2.917 | 1.467 | 49.08 | 33.2 |
| 3.4 | 5.24 | 5.94 | 6.11 | 10.17 | 9.10 | 6.58 | 2.840 | 1.517 | 52.29 | 33.3 |
| 3.5 | 4.65 | 5.45 | 5.77 | 9.75 | 9.10 | 6.62 | 2.765 | 1.535 | 54.46 | 33.1 |
| 3.6 | 4.48 | 5.07 | 5.56 | 9.40 | 9.02 | 6.59 | 2.718 | 1.534 | 55.96 | 32.8 |
| 3.7 | 4.54 | 4.81 | 5.44 | 9.41 | 9.00 | 6.66 | 2.705 | 1.545 | 57.92 | 32.8 |
| 3.8 | 4.46 | 4.55 | 5.27 | 9.83 | 9.12 | 6.85 | 2.701 | 1.592 | 61.31 | 33.4 |
| 3.9 | 3.93 | 4.14 | 4.97 | 10.42 | 9.32 | 7.04 | 2.672 | 1.671 | 66.03 | 34.2 |
| 4.0 | 3.01 | 3.54 | 4.59 | 10.74 | 9.43 | 7.16 | 2.603 | 1.750 | 70.93 | 35.0 |
| 4.1 | 2.03 | 2.86 | 4.20 | 10.70 | 9.31 | 7.18 | 2.509 | 1.806 | 75.06 | 35.5 |
| 4.2 | 1.08 | 2.33 | 3.83 | 10.42 | 8.98 | 7.12 | 2.406 | 1.837 | 78.22 | 35.7 |
| 4.3 | 0.19 | 1.98 | 3.52 | 9.86 | 8.64 | 7.00 | 2.303 | 1.846 | 80.44 | 35.8 |
| 4.4 | -0.43 | 1.69 | 3.27 | 9.03 | 8.36 | 6.86 | 2.206 | 1.832 | 81.70 | 35.6 |
| 4.5 | -0.65 | 1.42 | 3.09 | 8.15 | 8.07 | 6.73 | 2.126 | 1.799 | 82.04 | 35.1 |
| 4.6 | -0.55 | 1.20 | 2.94 | 7.47 | 7.76 | 6.66 | 2.073 | 1.761 | 82.10 | 34.5 |
| 4.7 | -0.40 | 1.04 | 2.76 | 7.11 | 7.47 | 6.63 | 2.037 | 1.736 | 82.68 | 34.0 |
| 4.8 | -0.37 | 0.95 | 2.54 | 6.91 | 7.20 | 6.59 | 2.002 | 1.723 | 83.84 | 33.7 |
| 4.9 | -0.45 | 0.91 | 2.28 | 6.69 | 7.01 | 6.50 | 1.963 | 1.715 | 85.17 | 33.5 |
| 5.0 | -0.53 | 0.82 | 2.08 | 6.43 | 6.92 | 6.32 | 1.922 | 1.705 | 86.42 | 33.3 |
| 5.1 | -0.58 | 0.63 | 1.96 | 6.18 | 6.81 | 6.13 | 1.882 | 1.694 | 87.59 | 33.1 |
| 5.2 | -0.65 | 0.43 | 1.92 | 5.95 | 6.62 | 5.99 | 1.841 | 1.681 | 88.57 | 33.0 |
| 5.3 | -0.71 | 0.28 | 1.91 | 5.67 | 6.39 | 5.92 | 1.804 | 1.662 | 89.26 | 32.7 |
| 5.4 | -0.69 | 0.17 | 1.89 | 5.39 | 6.16 | 5.96 | 1.776 | 1.643 | 89.92 | 32.5 |
| 5.5 | -0.61 | 0.08 | 1.77 | 5.18 | 5.93 | 6.07 | 1.754 | 1.632 | 90.99 | 32.3 |
| 5.6 | -0.56 | 0.04 | 1.53 | 5.06 | 5.71 | 6.14 | 1.729 | 1.630 | 92.50 | 32.2 |
| 5.7 | -0.59 | 0.04 | 1.24 | 4.96 | 5.52 | 6.11 | 1.697 | 1.629 | 94.10 | 32.2 |
| 5.8 | -0.68 | 0.05 | 0.98 | 4.80 | 5.38 | 5.99 | 1.659 | 1.624 | 95.45 | 32.1 |
| 5.9 | -0.75 | 0.05 | 0.78 | 4.54 | 5.29 | 5.85 | 1.621 | 1.612 | 96.41 | 32.0 |
| 6.0 | -0.68 | 0.01 | 0.59 | 4.23 | 5.23 | 5.72 | 1.586 | 1.595 | 96.97 | 31.7 |
| 6.1 | -0.46 | -0.07 | 0.40 | 4.00 | 5.18 | 5.58 | 1.561 | 1.575 | 97.40 | 31.2 |
| 6.2 | -0.20 | -0.22 | 0.22 | 3.99 | 5.10 | 5.42 | 1.544 | 1.566 | 98.41 | 30.8 |
| 6.3 | -0.10 | -0.41 | 0.03 | 4.15 | 4.94 | 5.23 | 1.520 | 1.571 | 100.29 | 31.0 |
| 6.4 | -0.22 | -0.54 | -0.12 | 4.31 | 4.67 | 4.97 | 1.477 | 1.574 | 102.07 | 31.4 |
| 6.5 | -0.47 | -0.54 | -0.18 | 4.29 | 4.40 | 4.69 | 1.428 | 1.561 | 102.84 | 31.5 |
| 6.6 | -0.67 | -0.49 | -0.17 | 4.08 | 4.21 | 4.49 | 1.385 | 1.537 | 102.83 | 31.3 |
| 6.7 | -0.74 | -0.46 | -0.19 | 3.83 | 4.07 | 4.33 | 1.349 | 1.511 | 102.58 | 30.9 |
| 6.8 | -0.73 | -0.45 | -0.23 | 3.60 | 3.96 | 4.15 | 1.315 | 1.484 | 102.26 | 30.6 |
| 6.9 | -0.69 | -0.48 | -0.23 | 3.39 | 3.83 | 3.94 | 1.281 | 1.452 | 101.52 | 30.0 |
| 7.0 | -0.59 | -0.52 | -0.16 | 3.19 | 3.65 | 3.76 | 1.252 | 1.411 | 100.10 | 29.2 |
| 7.1 | -0.44 | -0.50 | -0.07 | 3.07 | 3.43 | 3.64 | 1.236 | 1.367 | 98.34 | 28.1 |
| 7.2 | -0.31 | -0.41 | -0.01 | 3.02 | 3.22 | 3.57 | 1.232 | 1.327 | 96.84 | 27.0 |
| 7.3 | -0.21 | -0.28 | 0.03 | 3.02 | 3.07 | 3.50 | 1.234 | 1.295 | 95.81 | 26.1 |
| 7.4 | -0.16 | -0.14 | 0.06 | 3.04 | 2.97 | 3.45 | 1.239 | 1.271 | 95.36 | 25.3 |
| 7.5 | -0.17 | -0.02 | 0.09 | 3.05 | 2.91 | 3.41 | 1.243 | 1.256 | 95.51 | 24.8 |
| 7.6 | -0.20 | 0.08 | 0.09 | 3.03 | 2.87 | 3.38 | 1.241 | 1.246 | 95.98 | 24.5 |
| 7.7 | -0.23 | 0.16 | 0.06 | 2.97 | 2.83 | 3.35 | 1.234 | 1.235 | 96.42 | 24.3 |
| 7.8 | -0.25 | 0.26 | 0.01 | 2.88 | 2.80 | 3.29 | 1.223 | 1.221 | 96.55 | 24.0 |
| 7.9 | -0.23 | 0.35 | -0.03 | 2.78 | 2.79 | 3.18 | 1.214 | 1.201 | 96.18 | 23.6 |
| 8.0 | -0.17 | 0.43 | -0.03 | 2.69 | 2.83 | 3.07 | 1.213 | 1.179 | 95.63 | 23.0 |
| 8.1 | -0.09 | 0.47 | 0.00 | 2.65 | 2.88 | 2.97 | 1.217 | 1.164 | 95.53 | 22.5 |
| 8.2 | -0.03 | 0.45 | 0.04 | 2.65 | 2.90 | 2.88 | 1.218 | 1.154 | 95.92 | 22.2 |
| 8.3 | -0.01 | 0.42 | 0.09 | 2.67 | 2.87 | 2.80 | 1.215 | 1.145 | 96.31 | 21.9 |
| 8.4 | -0.04 | 0.42 | 0.16 | 2.67 | 2.80 | 2.74 | 1.209 | 1.132 | 96.36 | 21.6 |
| 8.5 | -0.07 | 0.47 | 0.24 | 2.63 | 2.74 | 2.70 | 1.206 | 1.114 | 95.97 | 21.2 |
| 8.6 | -0.05 | 0.54 | 0.32 | 2.56 | 2.70 | 2.69 | 1.211 | 1.093 | 95.31 | 20.6 |
| 8.7 | 0.00 | 0.62 | 0.40 | 2.52 | 2.68 | 2.73 | 1.226 | 1.078 | 95.10 | 20.1 |
| 8.8 | 0.03 | 0.70 | 0.42 | 2.54 | 2.66 | 2.81 | 1.242 | 1.076 | 95.97 | 19.9 |
| 8.9 | 0.00 | 0.79 | 0.38 | 2.55 | 2.68 | 2.88 | 1.249 | 1.082 | 97.58 | 20.1 |
| 9.0 | -0.04 | 0.87 | 0.30 | 2.49 | 2.72 | 2.90 | 1.246 | 1.084 | 98.90 | 20.3 |
| 9.1 | -0.03 | 0.94 | 0.24 | 2.41 | 2.75 | 2.86 | 1.241 | 1.077 | 99.30 | 20.2 |
| 9.2 | 0.04 | 1.02 | 0.20 | 2.35 | 2.76 | 2.81 | 1.243 | 1.062 | 99.03 | 19.8 |
| 9.3 | 0.10 | 1.16 | 0.18 | 2.35 | 2.78 | 2.76 | 1.256 | 1.046 | 98.56 | 19.4 |
| 9.4 | 0.16 | 1.38 | 0.19 | 2.37 | 2.86 | 2.69 | 1.279 | 1.031 | 98.23 | 19.1 |
| 9.5 | 0.19 | 1.63 | 0.25 | 2.40 | 3.07 | 2.62 | 1.319 | 1.023 | 98.54 | 19.0 |
| 9.6 | 0.22 | 1.85 | 0.36 | 2.47 | 3.46 | 2.63 | 1.374 | 1.038 | 101.00 | 19.3 |
| 9.7 | 0.20 | 1.90 | 0.45 | 2.55 | 4.03 | 2.75 | 1.428 | 1.089 | 107.09 | 20.3 |
| 9.8 | 0.13 | 1.67 | 0.44 | 2.62 | 4.66 | 2.91 | 1.454 | 1.169 | 116.11 | 22.0 |
| 9.9 | 0.04 | 1.16 | 0.33 | 2.65 | 5.16 | 3.07 | 1.444 | 1.255 | 125.92 | 23.8 |
| 10.0 | -0.06 | 0.53 | 0.15 | 2.66 | 5.41 | 3.17 | 1.407 | 1.331 | 134.91 | 25.7 |
| 10.1 | -0.16 | -0.10 | -0.07 | 2.63 | 5.47 | 3.19 | 1.352 | 1.391 | 142.43 | 27.4 |
| 10.2 | -0.25 | -0.69 | -0.27 | 2.59 | 5.39 | 3.12 | 1.288 | 1.436 | 148.45 | 28.9 |
| 10.5 | -0.49 | -2.18 | -0.69 | 2.39 | 4.34 | 2.74 | 1.056 | 1.495 | 159.07 | 33.4 |
| 11.0 | -0.59 | -2.19 | -0.68 | 1.87 | 2.30 | 1.95 | 0.772 | 1.323 | 147.52 | 35.9 |
| 11.5 | -0.19 | -1.42 | -0.32 | 1.40 | 1.39 | 1.60 | 0.690 | 1.060 | 123.56 | 30.9 |
| 12.0 | 0.29 | -0.77 | 0.15 | 1.72 | 1.25 | 1.76 | 0.858 | 0.920 | 111.84 | 22.5 |
| 12.5 | -0.29 | -0.68 | -0.47 | 2.21 | 1.51 | 2.10 | 0.871 | 1.113 | 141.02 | 27.3 |
| 13.0 | -0.89 | -0.84 | -0.77 | 1.53 | 1.10 | 1.50 | 0.624 | 1.105 | 145.65 | 35.7 |
| 13.5 | -0.57 | -0.60 | -0.59 | 0.94 | 0.89 | 1.00 | 0.511 | 0.921 | 125.98 | 34.8 |
| 14.0 | -0.31 | -0.43 | -0.33 | 0.84 | 0.77 | 0.86 | 0.520 | 0.791 | 112.20 | 29.2 |
| 14.5 | -0.17 | -0.30 | -0.16 | 0.78 | 0.69 | 0.78 | 0.535 | 0.704 | 103.41 | 25.2 |
| 15.0 | -0.08 | -0.18 | -0.08 | 0.74 | 0.62 | 0.76 | 0.547 | 0.643 | 97.79 | 22.3 |
| 15.5 | 0.01 | -0.07 | -0.02 | 0.67 | 0.57 | 0.68 | 0.556 | 0.578 | 90.84 | 19.5 |
| 16.0 | 0.09 | 0.01 | 0.06 | 0.65 | 0.55 | 0.64 | 0.579 | 0.530 | 85.98 | 16.7 |
| 16.5 | 0.13 | 0.07 | 0.12 | 0.64 | 0.54 | 0.61 | 0.598 | 0.501 | 83.74 | 14.8 |
| 17.0 | 0.17 | 0.12 | 0.14 | 0.62 | 0.50 | 0.56 | 0.601 | 0.466 | 80.21 | 13.6 |
| 17.5 | 0.20 | 0.17 | 0.21 | 0.63 | 0.49 | 0.53 | 0.623 | 0.440 | 78.13 | 12.0 |
| 18.0 | 0.17 | 0.20 | 0.22 | 0.60 | 0.46 | 0.52 | 0.616 | 0.427 | 77.82 | 11.8 |
| 18.5 | 0.17 | 0.24 | 0.26 | 0.52 | 0.43 | 0.48 | 0.613 | 0.390 | 73.21 | 11.0 |
| 19.0 | 0.20 | 0.27 | 0.27 | 0.45 | 0.40 | 0.46 | 0.612 | 0.357 | 68.67 | 10.2 |
| 19.5 | 0.26 | 0.31 | 0.31 | 0.40 | 0.37 | 0.42 | 0.628 | 0.317 | 62.69 | 8.7 |
| 20.0 | 0.30 | 0.34 | 0.34 | 0.38 | 0.37 | 0.40 | 0.645 | 0.298 | 60.42 | 7.7 |
| 20.5 | 0.33 | 0.37 | 0.37 | 0.36 | 0.35 | 0.36 | 0.656 | 0.272 | 56.47 | 6.8 |
| 21.0 | 0.36 | 0.40 | 0.40 | 0.34 | 0.33 | 0.37 | 0.671 | 0.260 | 55.39 | 6.2 |
| 21.5 | 0.38 | 0.42 | 0.40 | 0.33 | 0.33 | 0.35 | 0.679 | 0.245 | 53.46 | 5.7 |
| 22.0 | 0.41 | 0.44 | 0.43 | 0.31 | 0.31 | 0.33 | 0.691 | 0.228 | 50.90 | 5.1 |

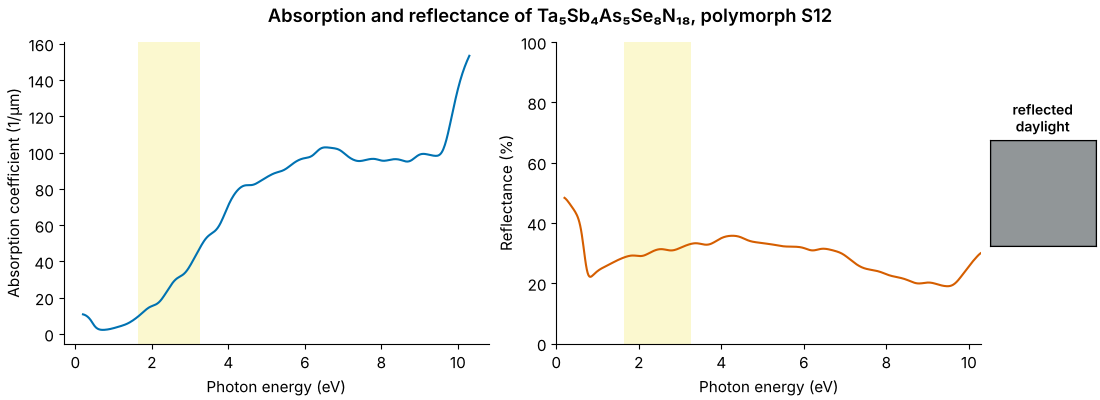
The absorption coefficient of the mean permittivity (left), and the reflectance face on as a mean over polarisations, smoothed by 0.05 eV (middle). Yellow marks the visible range. The square is the colour of reflected daylight.

Reflected daylight has the CIELAB coordinates L* 62, a* -1, b* -2, which is grey.

These are the most prominent peaks of the mean ε₂ between bands below 10 eV, after smoothing by 0.1 eV.

| Energy (eV) | ε₂ |
| --- | --- |
| 4.04 | 9.01 |

#### Energy loss and films

A fast electron loses energy in proportion to −Im(1/ε), which peaks at a plasmon, where ε₁ passes through zero. A peak at which ε₁ stays far from zero comes from transitions between bands, and the main plasmon can lie above the range shown. Local fields, which are left out, move such peaks.

A free-standing film of thickness d passes the share |(1 − r²) e^(iδ) / (1 − r² e^(2iδ))|² of the light, with r = (√ε − 1)/(√ε + 1) and δ = 2π √ε d/λ. The table gives it in %, for the mean permittivity.

| Wavelength (nm) | 5 nm | 20 nm | 50 nm |
| --- | --- | --- | --- |
| 193 | 52.2 | 12.1 | 0.6 |
| 248 | 49.9 | 12.8 | 1.1 |
| 355 | 52.1 | 16.4 | 4.0 |
| 405 | 57.1 | 19.8 | 7.7 |
| 486 | 64.7 | 25.1 | 12.3 |
| 589 | 75.9 | 35.6 | 19.1 |
| 656 | 78.6 | 39.1 | 20.1 |
| 1064 | 92.9 | 68.4 | 38.3 |
| 1550 | 96.6 | 84.4 | 60.8 |
| 2500 | 96.4 | 86.8 | 71.4 |

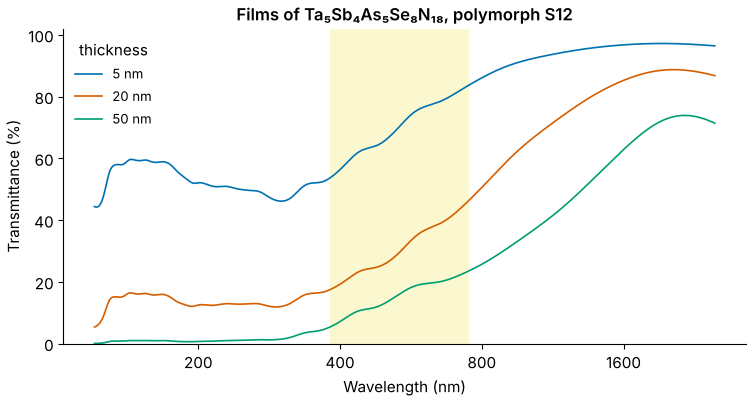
The transmittance of free-standing films of fine grains. Yellow marks the visible range.

#### Error bars

Each value was found again on each mesh alone. Its error bar is their standard deviation. The meshes are close to each other, and all have the same count along a₂ and a₃, so that covers only part of the sampling's error, and not the smearing, the functional or the assumed damping.

|  | Value | 5×2×2 | 6×2×2 | 7×2×2 | ± |
| --- | --- | --- | --- | --- | --- |
| Plasma edge along x, where ε₁ first rises through zero (eV) | 0.72 | 0.47 | 0.97 | 0.61 | 0.25 |
| Plasma energy of the free electrons, as a root mean square (eV) | 1.33 | 0.81 | 1.87 | 1.08 | 0.55 |
| Greatest principal plasma energy (eV) | 2.30 | 1.40 | 3.24 | 1.87 | 0.96 |
| Reflectance at 193 nm (%) | 31.5 | 31.2 | 31.8 | 31.4 | 0.3 |
| Reflectance at 450 nm (%) | 30.9 | 31.2 | 30.6 | 30.8 | 0.3 |
| Reflectance at 589 nm (%) | 29.1 | 29.7 | 28.7 | 29.0 | 0.5 |
| Reflectance at 1550 nm (%) | 21.5 | 25.8 | 41.3 | 21.6 | 10.4 |

#### Limits

The filling is smeared by 0.2 eV, which lowers the plasma energy of a band not much wider than that. The error bars don't cover it.

Along an axis with only two k-points symmetry can cancel the velocity, so VASP's plasma energy along it is probably too low, and a value near zero isn't a result.

The plasma energy isn't converged with the k-mesh, and so neither is the infrared.

n, k, α, the loss function and the films use the plain mean of ε, which is rough wherever ε₁ has unlike signs along the axes.





Further known sources of error: the limited number of empty bands.

## Ion migration in Ta5Sb4As5Se8N18, polymorph S12

Barriers to a vacancy's hops by the climbing-image nudged elastic band, in a learned interatomic potential that is given the cell's charge. It asks whether any ion moves easily enough to conduct. Only single vacancies are followed. Interstitials, the cost of making a vacancy, its trapping by dopants, grain boundaries and electronic conduction are left out, and the nuclei are classical. In the r²SCAN+rVV10 relaxation this structure had no gap, though a hybrid functional may open one. In a true metal the charges are only nominal, and a real vacancy would be screened. No run with vacancies was made. No barrier was checked in DFT.

### The cell

The hops below are between the numbered atoms of the cell as the potential relaxed it.

Relaxed again in the learned potential, the cell has 40 atoms, with a = 3.528, b = 12.267 and c = 22.360 Å, α = 104.3°, β = 93.4° and γ = 98.2°. Its volume is 23.092 Å³ per atom, 0.3% less than in r²SCAN+rVV10. This is the smallest cell with its shortest edges, and all directions below refer to it.

(This table is printed above, under “Molecular dynamics of Ta5Sb4As5Se8N18, polymorph S12”.)

### Hops of an Se vacancy

Taking out one Se ion leaves a cell of charge +2, by the nominal charges, and that was given to the potential. The box was 4×1×1 cells, with 160 sites and a width of 11.7 Å. All energies are differences at one charge. Shaken and relaxed before any ion was taken out, the box fell by 3.61 meV per atom into a distortion that moves an atom by up to 0.30 Å. The hops start from that, so copies under the cell's symmetry are only nearly alike. In P1 the cell's 8 Se sites are of 8 kinds, with 59 distinct hops of up to 6.5 Å. The shortest, and any others needed to join the sites, were calculated, 25 in all. A longer hop, or a way through another element's sites, can be easier, so the barriers below are upper bounds in that respect.

For each hop both ends were relaxed, and a band of seven images between them was relaxed with its highest image climbing to the saddle, until no nudged force was over 0.03 eV/Å. Each band follows, with the moving ion's fractional coordinates. Energies are measured from the lowest point of all the bands, which is the vacancy's lowest form and can lie between two sites. A band can settle on a ridge or fail to converge, so those that failed, and those within 0.25 eV of the highest crossing, were tried twice more from other starts. The lowest is kept.

Hop 1 takes the ion from the site of atom 29 in cell [0 0 0] to that of atom 26. At the highest image its neighbours are Ta at 2.50, Se at 2.88, Se at 3.17, N at 3.19, N at 3.38, Sb at 3.41 Å.

| Path (Å) | x | y | z | Energy (eV) |
| --- | --- | --- | --- | --- |
| 0.00 | 0.427 | 0.388 | 0.081 | 0.442 |
| 0.57 | 0.406 | 0.404 | 0.078 | 0.629 |
| 1.14 | 0.384 | 0.435 | 0.074 | 1.087 |
| 1.70 | 0.361 | 0.469 | 0.069 | 1.444 |
| 2.27 | 0.325 | 0.493 | 0.062 | 1.430 |
| 2.83 | 0.255 | 0.520 | 0.060 | 1.511 |
| 3.39 | 0.171 | 0.541 | 0.062 | 1.780 |
| 4.02 | 0.117 | 0.581 | 0.070 | 1.355 |
| 4.66 | 0.054 | 0.611 | 0.077 | 1.010 |

Hop 2 takes the ion from the site of atom 29 in cell [−1 0 0] to that of atom 26. At the highest image its neighbours are Ta at 2.50, Se at 2.88, N at 3.13, Se at 3.19, Sb at 3.36, N at 3.40 Å.

| Path (Å) | x | y | z | Energy (eV) |
| --- | --- | --- | --- | --- |
| 0.00 | -0.565 | 0.391 | 0.080 | 0.443 |
| 0.58 | -0.521 | 0.407 | 0.078 | 0.633 |
| 1.16 | -0.463 | 0.441 | 0.074 | 0.996 |
| 1.74 | -0.400 | 0.473 | 0.067 | 1.291 |
| 2.33 | -0.339 | 0.497 | 0.062 | 1.220 |
| 2.92 | -0.245 | 0.530 | 0.061 | 1.364 |
| 3.51 | -0.133 | 0.558 | 0.065 | 1.660 |
| 4.07 | -0.047 | 0.591 | 0.073 | 1.272 |
| 4.63 | 0.033 | 0.616 | 0.079 | 1.000 |

Hop 3 takes the ion from the site of atom 30 in cell [0 1 0] to that of atom 28. At the highest image its neighbours are Ta at 2.58, Ta at 2.74, N at 2.88, Se at 3.33, As at 3.38, Se at 3.39 Å.

| Path (Å) | x | y | z | Energy (eV) |
| --- | --- | --- | --- | --- |
| 0.00 | 0.304 | 1.051 | 0.195 | 0.709 |
| 0.59 | 0.318 | 1.042 | 0.179 | 0.811 |
| 1.19 | 0.379 | 1.027 | 0.158 | 1.379 |
| 1.79 | 0.474 | 1.005 | 0.142 | 2.255 |
| 2.39 | 0.582 | 0.983 | 0.128 | 2.668 |
| 3.01 | 0.655 | 0.948 | 0.116 | 2.702 |
| 3.63 | 0.651 | 0.912 | 0.102 | 2.791 |
| 4.28 | 0.653 | 0.886 | 0.090 | 2.528 |
| 4.94 | 0.659 | 0.874 | 0.084 | 2.205 |

Hop 4 takes the ion from the site of atom 30 in cell [1 1 0] to that of atom 28. At the highest image its neighbours are Ta at 2.59, Ta at 2.75, N at 2.87, Se at 3.33, Se at 3.37, As at 3.45 Å.

| Path (Å) | x | y | z | Energy (eV) |
| --- | --- | --- | --- | --- |
| 0.00 | 1.296 | 1.050 | 0.195 | 0.711 |
| 0.60 | 1.263 | 1.041 | 0.178 | 0.817 |
| 1.20 | 1.171 | 1.025 | 0.157 | 1.393 |
| 1.80 | 1.044 | 1.004 | 0.140 | 2.252 |
| 2.40 | 0.907 | 0.982 | 0.127 | 2.663 |
| 3.01 | 0.790 | 0.948 | 0.116 | 2.693 |
| 3.61 | 0.750 | 0.914 | 0.103 | 2.783 |
| 4.23 | 0.715 | 0.888 | 0.091 | 2.508 |
| 4.86 | 0.690 | 0.875 | 0.084 | 2.209 |

Hop 5 takes the ion from the site of atom 31 in cell [1 0 0] to that of atom 25. At the highest image its neighbours are Sb at 2.58, Sb at 2.72, As at 3.33, Se at 3.79, Se at 3.82, Se at 3.85 Å.

| Path (Å) | x | y | z | Energy (eV) |
| --- | --- | --- | --- | --- |
| 0.00 | 1.036 | 0.773 | 0.920 | 0.211 |
| 0.61 | 1.017 | 0.757 | 0.918 | 0.203 |
| 1.22 | 1.003 | 0.737 | 0.915 | 0.241 |
| 1.84 | 0.994 | 0.711 | 0.910 | 0.343 |
| 2.44 | 0.995 | 0.684 | 0.905 | 0.588 |
| 3.04 | 1.003 | 0.666 | 0.900 | 0.927 |
| 4.38 | 1.012 | 0.598 | 0.882 | 0.607 |
| 5.72 | 0.910 | 0.556 | 0.861 | 0.218 |
| 7.08 | 0.905 | 0.532 | 0.844 | 0.001 |

Hop 6 takes the ion from the site of atom 28 in cell [0 0 0] to that of atom 26. At the highest image its neighbours are Se at 2.43, Ta at 2.66, N at 3.07, Sb at 3.21, Sb at 3.30, Se at 3.30 Å.

| Path (Å) | x | y | z | Energy (eV) |
| --- | --- | --- | --- | --- |
| 0.00 | 0.651 | 0.865 | 0.081 | 0.442 |
| 0.78 | 0.622 | 0.842 | 0.076 | 0.525 |
| 1.56 | 0.585 | 0.818 | 0.076 | 0.775 |
| 2.32 | 0.517 | 0.769 | 0.072 | 1.133 |
| 3.07 | 0.416 | 0.724 | 0.067 | 1.175 |
| 3.81 | 0.317 | 0.678 | 0.068 | 1.236 |
| 4.42 | 0.216 | 0.649 | 0.075 | 1.073 |
| 5.04 | 0.110 | 0.636 | 0.079 | 0.735 |
| 5.66 | 0.079 | 0.634 | 0.079 | 0.710 |

Hop 7 takes the ion from the site of atom 28 in cell [−1 0 0] to that of atom 26. At the highest image its neighbours are Se at 2.43, Ta at 2.64, N at 3.08, Sb at 3.20, Se at 3.29, Sb at 3.34 Å.

| Path (Å) | x | y | z | Energy (eV) |
| --- | --- | --- | --- | --- |
| 0.00 | -0.318 | 0.865 | 0.081 | 0.440 |
| 0.76 | -0.308 | 0.852 | 0.078 | 0.467 |
| 1.51 | -0.295 | 0.827 | 0.075 | 0.692 |
| 2.24 | -0.281 | 0.801 | 0.075 | 0.935 |
| 2.96 | -0.285 | 0.755 | 0.070 | 1.174 |
| 3.67 | -0.209 | 0.726 | 0.066 | 1.173 |
| 4.35 | -0.161 | 0.682 | 0.067 | 1.210 |
| 5.27 | -0.029 | 0.646 | 0.077 | 0.880 |
| 6.19 | 0.032 | 0.634 | 0.079 | 0.695 |

Hop 8 takes the ion from the site of atom 24 in cell [−1 0 0] to that of atom 24. At the highest image its neighbours are Ta at 2.44, Sb at 2.96, Sb at 3.08, N at 3.38, N at 3.50, N at 3.61 Å.

| Path (Å) | x | y | z | Energy (eV) |
| --- | --- | --- | --- | --- |
| 0.00 | -0.754 | 0.774 | 0.348 | 1.085 |
| 0.60 | -0.693 | 0.773 | 0.353 | 1.144 |
| 1.18 | -0.559 | 0.773 | 0.362 | 1.339 |
| 1.76 | -0.422 | 0.769 | 0.368 | 1.409 |
| 2.34 | -0.293 | 0.761 | 0.370 | 1.434 |
| 2.98 | -0.152 | 0.767 | 0.368 | 1.409 |
| 3.62 | -0.004 | 0.772 | 0.362 | 1.338 |
| 4.26 | 0.134 | 0.772 | 0.353 | 1.122 |
| 4.92 | 0.194 | 0.774 | 0.348 | 1.051 |

Hop 9 takes the ion from the site of atom 25 in cell [−1 0 0] to that of atom 25. At the highest image its neighbours are As at 2.22, Sb at 3.29, Se at 3.32, N at 3.58, As at 3.59, N at 3.78 Å.

| Path (Å) | x | y | z | Energy (eV) |
| --- | --- | --- | --- | --- |
| 0.00 | -0.105 | 0.510 | 0.830 | 0.211 |
| 0.85 | -0.062 | 0.513 | 0.830 | 0.276 |
| 1.70 | 0.050 | 0.530 | 0.830 | 0.980 |
| 2.53 | 0.225 | 0.555 | 0.834 | 1.255 |
| 3.42 | 0.397 | 0.569 | 0.834 | 1.175 |
| 4.31 | 0.532 | 0.560 | 0.834 | 1.230 |
| 5.19 | 0.707 | 0.533 | 0.831 | 1.124 |
| 6.07 | 0.827 | 0.512 | 0.831 | 0.302 |
| 6.94 | 0.873 | 0.508 | 0.830 | 0.248 |

Hop 10 takes the ion from the site of atom 26 in cell [−1 0 0] to that of atom 26. At the highest image its neighbours are Ta at 2.81, Ta at 2.89, Se at 2.89, N at 2.92, N at 2.96, Ta at 3.15 Å.

| Path (Å) | x | y | z | Energy (eV) |
| --- | --- | --- | --- | --- |
| 0.00 | -0.920 | 0.622 | 0.079 | 0.441 |
| 0.52 | -0.836 | 0.622 | 0.080 | 0.506 |
| 1.03 | -0.715 | 0.622 | 0.085 | 0.786 |
| 1.53 | -0.592 | 0.620 | 0.090 | 1.118 |
| 2.04 | -0.472 | 0.615 | 0.092 | 1.294 |
| 2.56 | -0.347 | 0.616 | 0.090 | 1.110 |
| 3.08 | -0.219 | 0.619 | 0.085 | 0.778 |
| 3.62 | -0.090 | 0.621 | 0.080 | 0.467 |
| 4.17 | 0.005 | 0.622 | 0.078 | 0.398 |

Hop 11 takes the ion from the site of atom 27 in cell [−1 0 0] to that of atom 27. At the highest image its neighbours are Ta at 2.47, Ta at 2.74, N at 3.19, N at 3.31, Se at 3.33, Sb at 3.39 Å.

| Path (Å) | x | y | z | Energy (eV) |
| --- | --- | --- | --- | --- |
| 0.00 | -0.016 | 0.302 | 0.316 | 1.537 |
| 0.62 | 0.060 | 0.295 | 0.316 | 1.667 |
| 1.23 | 0.204 | 0.282 | 0.316 | 2.087 |
| 1.84 | 0.339 | 0.266 | 0.309 | 2.159 |
| 2.45 | 0.468 | 0.260 | 0.305 | 2.105 |
| 3.07 | 0.626 | 0.273 | 0.313 | 2.190 |
| 3.58 | 0.760 | 0.286 | 0.317 | 2.020 |
| 4.09 | 0.891 | 0.295 | 0.316 | 1.647 |
| 4.61 | 0.966 | 0.301 | 0.316 | 1.542 |

Hop 13 takes the ion from the site of atom 29 in cell [−1 0 0] to that of atom 29. At the highest image its neighbours are Ta at 2.47, Se at 2.89, N at 3.08, As at 3.16, As at 3.46, As at 3.47 Å.

| Path (Å) | x | y | z | Energy (eV) |
| --- | --- | --- | --- | --- |
| 0.00 | -0.559 | 0.386 | 0.080 | 1.010 |
| 0.56 | -0.451 | 0.377 | 0.074 | 1.213 |
| 1.12 | -0.322 | 0.366 | 0.068 | 1.607 |
| 1.67 | -0.189 | 0.363 | 0.065 | 2.176 |
| 2.22 | -0.083 | 0.377 | 0.062 | 2.549 |
| 2.78 | 0.012 | 0.363 | 0.066 | 2.163 |
| 3.33 | 0.153 | 0.367 | 0.069 | 1.576 |
| 3.88 | 0.295 | 0.379 | 0.074 | 1.190 |
| 4.43 | 0.412 | 0.388 | 0.080 | 1.000 |

Hop 14 takes the ion from the site of atom 30 in cell [−1 0 0] to that of atom 30. At the highest image its neighbours are Ta at 2.35, N at 2.74, Se at 3.30, N at 3.39, Se at 3.69, Ta at 3.73 Å.

| Path (Å) | x | y | z | Energy (eV) |
| --- | --- | --- | --- | --- |
| 0.00 | -0.675 | 0.052 | 0.204 | 2.208 |
| 0.68 | -0.657 | 0.051 | 0.208 | 2.215 |
| 1.35 | -0.527 | 0.046 | 0.221 | 2.713 |
| 2.01 | -0.360 | 0.046 | 0.232 | 3.517 |
| 2.67 | -0.183 | 0.051 | 0.240 | 3.844 |
| 3.33 | -0.013 | 0.046 | 0.232 | 3.533 |
| 4.00 | 0.144 | 0.045 | 0.220 | 2.746 |
| 4.69 | 0.272 | 0.051 | 0.206 | 2.218 |
| 5.39 | 0.290 | 0.053 | 0.203 | 2.210 |

Hop 15 takes the ion from the site of atom 31 in cell [−1 0 0] to that of atom 31. At the highest image its neighbours are Sb at 2.52, Sb at 2.82, Sb at 3.39, Se at 3.40, As at 3.46, Sb at 3.54 Å. The tries that converged had saddles at 0.636 and 0.635 eV.

| Path (Å) | x | y | z | Energy (eV) |
| --- | --- | --- | --- | --- |
| 0.00 | -0.869 | 0.792 | 0.930 | 0.131 |
| 1.07 | -0.813 | 0.799 | 0.923 | 0.306 |
| 2.12 | -0.675 | 0.821 | 0.902 | 0.273 |
| 3.18 | -0.582 | 0.823 | 0.884 | 0.244 |
| 4.24 | -0.569 | 0.818 | 0.877 | 0.335 |
| 5.28 | -0.303 | 0.804 | 0.888 | 0.456 |
| 6.32 | -0.140 | 0.802 | 0.911 | 0.635 |
| 7.09 | -0.037 | 0.793 | 0.924 | 0.179 |
| 7.86 | 0.010 | 0.792 | 0.930 | 0.000 |

Hop 16 takes the ion from the site of atom 31 in cell [0 0 −1] to that of atom 28. At the highest image its neighbours are Sb at 2.57, Se at 2.89, Sb at 3.00, As at 3.19, Se at 3.21, Se at 3.26 Å.

| Path (Å) | x | y | z | Energy (eV) |
| --- | --- | --- | --- | --- |
| 0.00 | 0.125 | 0.787 | -0.065 | 0.710 |
| 0.65 | 0.195 | 0.795 | -0.047 | 0.742 |
| 1.30 | 0.257 | 0.803 | -0.027 | 0.880 |
| 1.96 | 0.316 | 0.811 | -0.004 | 1.199 |
| 2.63 | 0.402 | 0.819 | 0.015 | 1.621 |
| 3.21 | 0.479 | 0.830 | 0.035 | 1.474 |
| 3.80 | 0.546 | 0.842 | 0.057 | 0.750 |
| 4.40 | 0.624 | 0.860 | 0.074 | 0.238 |
| 5.01 | 0.658 | 0.879 | 0.084 | 0.131 |

Hop 17 takes the ion from the site of atom 31 in cell [1 0 −1] to that of atom 28. At the highest image its neighbours are Sb at 2.57, Se at 2.87, Sb at 3.00, Se at 3.19, As at 3.21, Se at 3.28 Å.

| Path (Å) | x | y | z | Energy (eV) |
| --- | --- | --- | --- | --- |
| 0.00 | 1.048 | 0.786 | -0.068 | 0.709 |
| 0.67 | 0.998 | 0.792 | -0.050 | 0.739 |
| 1.33 | 0.947 | 0.799 | -0.031 | 0.840 |
| 2.00 | 0.908 | 0.808 | -0.008 | 1.113 |
| 2.67 | 0.843 | 0.817 | 0.011 | 1.549 |
| 3.30 | 0.840 | 0.828 | 0.035 | 1.236 |
| 3.93 | 0.767 | 0.843 | 0.056 | 0.680 |
| 4.56 | 0.703 | 0.860 | 0.073 | 0.121 |
| 5.18 | 0.692 | 0.878 | 0.084 | 0.000 |

Hop 18 takes the ion from the site of atom 30 in cell [1 0 0] to that of atom 27. At the highest image its neighbours are Ta at 2.43, Ta at 2.71, N at 3.06, Se at 3.12, N at 3.41, N at 3.47 Å.

| Path (Å) | x | y | z | Energy (eV) |
| --- | --- | --- | --- | --- |
| 0.00 | 1.303 | 0.054 | 0.207 | 1.536 |
| 0.58 | 1.299 | 0.071 | 0.224 | 1.706 |
| 1.17 | 1.297 | 0.105 | 0.242 | 2.154 |
| 1.75 | 1.303 | 0.145 | 0.258 | 2.364 |
| 2.32 | 1.283 | 0.183 | 0.274 | 2.474 |
| 2.89 | 1.221 | 0.215 | 0.290 | 2.673 |
| 3.46 | 1.142 | 0.243 | 0.302 | 2.775 |
| 4.12 | 1.038 | 0.277 | 0.311 | 2.438 |
| 4.78 | 0.976 | 0.303 | 0.317 | 2.207 |

Hop 19 takes the ion from the site of atom 30 in cell [0 0 0] to that of atom 27. At the highest image its neighbours are Ta at 2.43, Ta at 2.70, N at 3.08, Se at 3.12, N at 3.37, N at 3.40 Å.

| Path (Å) | x | y | z | Energy (eV) |
| --- | --- | --- | --- | --- |
| 0.00 | 0.310 | 0.052 | 0.203 | 1.536 |
| 0.68 | 0.323 | 0.059 | 0.211 | 1.583 |
| 1.34 | 0.371 | 0.089 | 0.233 | 1.965 |
| 1.99 | 0.423 | 0.133 | 0.251 | 2.292 |
| 2.63 | 0.486 | 0.175 | 0.269 | 2.402 |
| 3.27 | 0.598 | 0.210 | 0.287 | 2.642 |
| 3.90 | 0.731 | 0.241 | 0.301 | 2.779 |
| 4.72 | 0.912 | 0.282 | 0.311 | 2.350 |
| 5.54 | 0.983 | 0.302 | 0.317 | 2.206 |

Hop 20 takes the ion from the site of atom 31 in cell [0 0 −1] to that of atom 26. At the highest image its neighbours are Sb at 2.55, Sb at 2.55, Se at 3.59, As at 3.94, As at 4.07, Se at 4.08 Å.

| Path (Å) | x | y | z | Energy (eV) |
| --- | --- | --- | --- | --- |
| 0.00 | 0.077 | 0.803 | -0.079 | 0.441 |
| 1.24 | 0.055 | 0.763 | -0.084 | 0.671 |
| 2.47 | 0.017 | 0.679 | -0.090 | 1.574 |
| 3.70 | -0.003 | 0.601 | -0.070 | 2.300 |
| 4.94 | -0.010 | 0.563 | -0.032 | 2.436 |
| 5.93 | 0.008 | 0.547 | -0.002 | 2.250 |
| 6.94 | 0.007 | 0.548 | 0.033 | 1.531 |
| 7.96 | 0.038 | 0.596 | 0.066 | 0.650 |
| 9.00 | 0.050 | 0.625 | 0.084 | 0.130 |

Hop 22 takes the ion from the site of atom 31 in cell [2 0 0] to that of atom 25. At the highest image its neighbours are Se at 2.34, As at 2.97, Sb at 3.15, Se at 3.22, N at 3.53, N at 3.61 Å.

| Path (Å) | x | y | z | Energy (eV) |
| --- | --- | --- | --- | --- |
| 0.00 | 2.010 | 0.793 | 0.914 | 0.210 |
| 1.21 | 1.971 | 0.779 | 0.900 | 0.480 |
| 2.41 | 1.899 | 0.702 | 0.869 | 1.538 |
| 3.61 | 1.657 | 0.643 | 0.849 | 1.978 |
| 4.68 | 1.447 | 0.594 | 0.847 | 1.686 |
| 5.75 | 1.220 | 0.580 | 0.860 | 1.451 |
| 6.81 | 1.035 | 0.551 | 0.877 | 0.863 |
| 7.88 | 0.944 | 0.533 | 0.852 | 0.195 |
| 8.94 | 0.890 | 0.525 | 0.836 | 0.130 |

Hop 24 takes the ion from the site of atom 30 in cell [0 1 0] to that of atom 24. At the highest image its neighbours are N at 2.43, Ta at 2.69, Ta at 2.87, N at 2.98, N at 3.14, N at 3.25 Å.

| Path (Å) | x | y | z | Energy (eV) |
| --- | --- | --- | --- | --- |
| 0.00 | 0.305 | 1.056 | 0.207 | 1.086 |
| 1.10 | 0.304 | 1.054 | 0.211 | 1.149 |
| 2.20 | 0.266 | 1.040 | 0.238 | 2.034 |
| 3.29 | 0.170 | 0.985 | 0.265 | 4.670 |
| 4.36 | 0.106 | 0.925 | 0.289 | 5.086 |
| 5.40 | 0.198 | 0.882 | 0.313 | 4.032 |
| 6.45 | 0.227 | 0.826 | 0.334 | 2.724 |
| 7.51 | 0.219 | 0.778 | 0.344 | 2.216 |
| 8.56 | 0.219 | 0.773 | 0.347 | 2.206 |

A hop's forward barrier is its saddle less its start, and its backward one the saddle less its end. The last column is the furthest that any other atom ends from where it began, which is large when the hop rearranges its surroundings.

| Hop | Length (Å) | Start (eV) | Saddle (eV) | End (eV) | Forward (eV) | Back (eV) | Steps | Others move (Å) |
| --- | --- | --- | --- | --- | --- | --- | --- | --- |
| 1 | 3.36 | 0.442 | 1.780 | 1.010 | 1.338 | 0.770 | 174 | 0.55 |
| 2 | 3.37 | 0.443 | 1.660 | 1.000 | 1.217 | 0.660 | 176 | 0.56 |
| 3 | 3.45 | 0.709 | 2.791 | 2.205 | 2.082 | 0.586 | 156 | 1.11 |
| 4 | 3.45 | 0.711 | 2.783 | 2.209 | 2.073 | 0.574 | 152 | 1.10 |
| 5 | 3.46 | 0.211 | 0.927 | 0.001 | 0.716 | 0.926 | 387 | 0.66 |
| 6 | 3.51 | 0.442 | 1.236 | 0.710 | 0.794 | 0.525 | 316 | 0.98 |
| 7 | 3.51 | 0.440 | 1.210 | 0.695 | 0.770 | 0.515 | 376 | 1.05 |
| 8 | 3.53 | 1.085 | 1.434 | 1.051 | 0.350 | 0.384 | 241 | 0.67 |
| 9 | 3.53 | 0.211 | 1.255 | 0.248 | 1.045 | 1.007 | 294 | 0.55 |
| 10 | 3.53 | 0.441 | 1.294 | 0.398 | 0.853 | 0.896 | 121 | 0.48 |
| 11 | 3.53 | 1.537 | 2.190 | 1.542 | 0.653 | 0.648 | 149 | 0.55 |
| 12 | 3.53 | did not converge |  |  |  |  |  |  |
| 13 | 3.53 | 1.010 | 2.549 | 1.000 | 1.538 | 1.548 | 108 | 0.60 |
| 14 | 3.53 | 2.208 | 3.844 | 2.210 | 1.636 | 1.634 | 301 | 0.24 |
| 15 | 3.53 | 0.131 | 0.635 | 0.000 | 0.505 | 0.635 | 388 | 0.57 |
| 16 | 3.84 | 0.710 | 1.621 | 0.131 | 0.910 | 1.490 | 151 | 1.22 |
| 17 | 3.84 | 0.709 | 1.549 | 0.000 | 0.840 | 1.549 | 145 | 1.24 |
| 18 | 3.85 | 1.536 | 2.775 | 2.207 | 1.239 | 0.568 | 155 | 0.52 |
| 19 | 3.86 | 1.536 | 2.779 | 2.206 | 1.243 | 0.573 | 252 | 0.53 |
| 20 | 4.53 | 0.441 | 2.436 | 0.130 | 1.995 | 2.306 | 255 | 0.56 |
| 21 | 4.90 | did not converge |  |  |  |  |  |  |
| 22 | 4.98 | 0.210 | 1.978 | 0.130 | 1.769 | 1.848 | 333 | 0.55 |
| 23 | 5.23 | did not converge |  |  |  |  |  |  |
| 24 | 5.29 | 1.086 | 5.086 | 2.206 | 3.999 | 2.880 | 319 | 0.59 |
| 25 | 5.43 | did not converge |  |  |  |  |  |  |

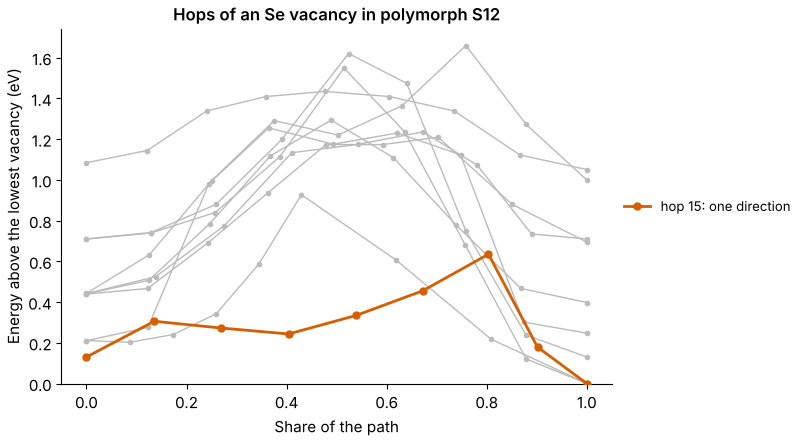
The energy along the ten lowest hops of an Se vacancy in polymorph S12, with a point for each image of the band. The coloured ones are those that first open a way across the crystal.

The ends also give a vacancy's energy on each kind of site. Where the lowest and highest differ, the vacancy can relax in more than one way.

| Atoms | Lowest end (eV) | Highest end (eV) |
| --- | --- | --- |
| 31 | 0.000 | 0.131 |
| 25 | 0.210 | 0.248 |
| 26 | 0.398 | 0.443 |
| 28 | 0.695 | 0.711 |
| 29 | 1.000 | 1.010 |
| 24 | 1.051 | 1.086 |
| 27 | 1.536 | 1.542 |
| 30 | 2.205 | 2.210 |

An easy hop may only rattle a vacancy between two sites. So the hops and their copies under the symmetry were added in order of their saddles, until they joined a site to its own image in another cell. That saddle, measured from the lowest vacancy, is the barrier to crossing the crystal.

| Crosses | Barrier (eV) | Set by hop |
| --- | --- | --- |
| along [1 0 0] | 0.635 | 15 |

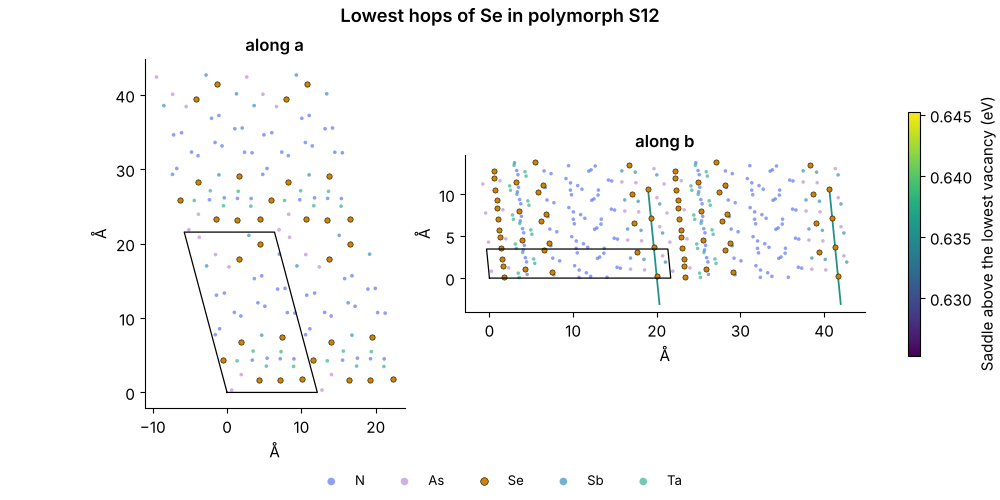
The Se sites of polymorph S12 (outlined) and the hops between them whose saddles lie at most 0.64 eV above the lowest vacancy, drawn as straight lines and coloured by that height. They cross the crystal along [1 0 0]. The black outline is the smallest cell (a, b, c = 3.53, 12.27, 22.36 Å; α, β, γ = 104°, 93°, 98°), whose axes needn't be the conventional cell's. Hops that overlap in projection may lie at different depths.

A vacancy's strain and charge reach its images, so the limiting hop was found again in 5×2×1 cells (400 sites, 17.4 Å wide). The largest of the changes in a hop's forward barrier, its backward barrier and its saddle's height above the band's lowest point is taken as the error, or 0.01 eV if it's less.

| Hop | The band's energies in the larger box (eV) | Forward and back there (eV) | In the first box (eV) |
| --- | --- | --- | --- |
| 15 | 0.000, 0.176, 0.524, 0.430, 0.303, 0.120, -0.057, 0.032, 0.120 | 0.524, 0.404 | 0.505, 0.635 |

In hop 15 the difference between the ends, or the band's dip below its start, changes by over 0.1 eV, so the vacancy relaxed differently in the larger box.

An Se vacancy crosses the crystal along [1 0 0] over 0.64 ± 0.23 eV. The error is the change in the limiting hop's own barrier in a larger box,
  though a way in more directions may need an earlier row's hop too, and share its error. It leaves out any change in that hop's height above the lowest vacancy, and the potential's own error. The barrier in another direction isn't known, as the bands that would join the sites that way did not converge. Of the 25 bands, 4 did not converge and are left out, so an easier way may exist.

With no vacancies put in, no diffusion of Se through the framework was resolved in 40 ps at up to 650 K.

### Hops of an N vacancy

Taking out one N ion leaves a cell of charge +3, by the nominal charges, and that was given to the potential. The box was 4×1×1 cells, with 160 sites and a width of 11.7 Å. All energies are differences at one charge. Shaken and relaxed before any ion was taken out, the box fell by 3.61 meV per atom into a distortion that moves an atom by up to 0.30 Å. The hops start from that, so copies under the cell's symmetry are only nearly alike. In P1 the cell's 18 N sites are of 18 kinds, with 257 distinct hops of up to 6.5 Å. The shortest, and any others needed to join the sites, were calculated, 49 in all. A longer hop, or a way through another element's sites, can be easier, so the barriers below are upper bounds in that respect.

For each hop both ends were relaxed, and a band of seven images between them was relaxed with its highest image climbing to the saddle, until no nudged force was over 0.03 eV/Å. Each band follows, with the moving ion's fractional coordinates. Energies are measured from the lowest point of all the bands, which is the vacancy's lowest form and can lie between two sites. A band can settle on a ridge or fail to converge, so those that failed, and those within 0.25 eV of the highest crossing, were tried twice more from other starts. The lowest is kept.

Hop 1 takes the ion from the site of atom 14 in cell [0 0 0] to that of atom 11. At the highest image its neighbours are N at 3.30, N at 3.39, N at 3.39, N at 3.44, N at 3.53, N at 3.59 Å.

| Path (Å) | x | y | z | Energy (eV) |
| --- | --- | --- | --- | --- |
| 0.00 | 0.400 | 0.375 | 0.477 | 4.461 |
| 0.18 | 0.383 | 0.367 | 0.480 | 4.453 |
| 0.36 | 0.362 | 0.357 | 0.483 | 4.452 |
| 0.53 | 0.343 | 0.347 | 0.486 | 4.452 |
| 0.68 | 0.326 | 0.338 | 0.489 | 4.453 |
| 0.82 | 0.310 | 0.330 | 0.492 | 4.454 |
| 0.95 | 0.300 | 0.325 | 0.496 | 4.456 |
| 1.08 | 0.296 | 0.322 | 0.499 | 4.462 |
| 1.19 | 0.293 | 0.321 | 0.499 | 4.469 |

Hop 2 takes the ion from the site of atom 6 in cell [0 0 0] to that of atom 1. At the highest image its neighbours are N at 3.37, N at 3.38, N at 3.48, N at 3.53, N at 3.67, Se at 3.80 Å.

| Path (Å) | x | y | z | Energy (eV) |
| --- | --- | --- | --- | --- |
| 0.00 | 0.345 | 0.722 | 0.729 | 4.447 |
| 0.15 | 0.350 | 0.711 | 0.727 | 4.444 |
| 0.29 | 0.354 | 0.700 | 0.724 | 4.445 |
| 0.43 | 0.358 | 0.689 | 0.722 | 4.446 |
| 0.56 | 0.360 | 0.678 | 0.719 | 4.448 |
| 0.69 | 0.362 | 0.668 | 0.716 | 4.449 |
| 0.81 | 0.363 | 0.659 | 0.714 | 4.451 |
| 0.93 | 0.363 | 0.649 | 0.711 | 4.453 |
| 1.06 | 0.365 | 0.641 | 0.709 | 4.458 |

Hop 3 takes the ion from the site of atom 10 in cell [0 0 0] to that of atom 8. At the highest image its neighbours are N at 3.28, N at 3.37, N at 3.42, N at 3.47, N at 3.49, N at 3.56 Å.

| Path (Å) | x | y | z | Energy (eV) |
| --- | --- | --- | --- | --- |
| 0.00 | 0.163 | 0.669 | 0.538 | 4.431 |
| 0.14 | 0.149 | 0.663 | 0.539 | 4.423 |
| 0.29 | 0.125 | 0.654 | 0.540 | 4.420 |
| 0.42 | 0.105 | 0.646 | 0.542 | 4.419 |
| 0.55 | 0.091 | 0.638 | 0.544 | 4.419 |
| 0.68 | 0.084 | 0.630 | 0.547 | 4.418 |
| 0.81 | 0.083 | 0.623 | 0.551 | 4.417 |
| 0.96 | 0.087 | 0.617 | 0.555 | 4.417 |
| 1.10 | 0.087 | 0.612 | 0.557 | 4.423 |

Hop 4 takes the ion from the site of atom 15 in cell [1 0 0] to that of atom 5. At the highest image its neighbours are N at 3.27, N at 3.35, N at 3.36, N at 3.53, N at 3.59, N at 3.68 Å.

| Path (Å) | x | y | z | Energy (eV) |
| --- | --- | --- | --- | --- |
| 0.00 | 0.990 | 0.939 | 0.653 | 4.403 |
| 0.09 | 0.991 | 0.938 | 0.656 | 4.400 |
| 0.17 | 0.993 | 0.937 | 0.659 | 4.399 |
| 0.25 | 0.991 | 0.934 | 0.662 | 4.399 |
| 0.34 | 0.983 | 0.929 | 0.662 | 4.397 |
| 0.44 | 0.968 | 0.921 | 0.661 | 4.396 |
| 0.56 | 0.951 | 0.913 | 0.658 | 4.395 |
| 0.69 | 0.931 | 0.904 | 0.654 | 4.395 |
| 0.83 | 0.911 | 0.894 | 0.650 | 4.397 |

Hop 5 takes the ion from the site of atom 13 in cell [0 0 0] to that of atom 12. At the highest image its neighbours are N at 3.46, N at 3.49, N at 3.49, N at 3.51, N at 3.54, N at 3.61 Å.

| Path (Å) | x | y | z | Energy (eV) |
| --- | --- | --- | --- | --- |
| 0.00 | 0.677 | 0.178 | 0.611 | 4.425 |
| 0.10 | 0.681 | 0.185 | 0.613 | 4.421 |
| 0.21 | 0.685 | 0.194 | 0.615 | 4.420 |
| 0.32 | 0.690 | 0.203 | 0.617 | 4.419 |
| 0.44 | 0.696 | 0.213 | 0.619 | 4.419 |
| 0.57 | 0.703 | 0.224 | 0.621 | 4.419 |
| 0.71 | 0.710 | 0.235 | 0.623 | 4.420 |
| 0.85 | 0.719 | 0.248 | 0.624 | 4.421 |
| 1.00 | 0.726 | 0.260 | 0.625 | 4.424 |

Hop 6 takes the ion from the site of atom 16 in cell [−1 0 0] to that of atom 3. At the highest image its neighbours are N at 3.31, N at 3.40, N at 3.41, N at 3.45, N at 3.53, N at 3.56 Å.

| Path (Å) | x | y | z | Energy (eV) |
| --- | --- | --- | --- | --- |
| 0.00 | -0.107 | 0.913 | 0.495 | 4.431 |
| 0.09 | -0.094 | 0.915 | 0.494 | 4.426 |
| 0.19 | -0.077 | 0.919 | 0.493 | 4.425 |
| 0.29 | -0.061 | 0.925 | 0.492 | 4.424 |
| 0.39 | -0.047 | 0.933 | 0.492 | 4.423 |
| 0.52 | -0.033 | 0.942 | 0.492 | 4.422 |
| 0.65 | -0.019 | 0.953 | 0.493 | 4.422 |
| 0.80 | -0.006 | 0.966 | 0.495 | 4.422 |
| 0.96 | 0.009 | 0.978 | 0.496 | 4.426 |

Hop 7 takes the ion from the site of atom 17 in cell [0 0 0] to that of atom 2. At the highest image its neighbours are N at 3.24, N at 3.27, N at 3.40, N at 3.48, N at 3.52, Se at 3.54 Å.

| Path (Å) | x | y | z | Energy (eV) |
| --- | --- | --- | --- | --- |
| 0.00 | 0.608 | 0.099 | 0.395 | 4.479 |
| 0.09 | 0.613 | 0.098 | 0.394 | 4.473 |
| 0.19 | 0.623 | 0.095 | 0.391 | 4.471 |
| 0.29 | 0.631 | 0.090 | 0.387 | 4.470 |
| 0.41 | 0.638 | 0.084 | 0.383 | 4.469 |
| 0.54 | 0.645 | 0.077 | 0.378 | 4.468 |
| 0.69 | 0.652 | 0.068 | 0.373 | 4.467 |
| 0.85 | 0.661 | 0.058 | 0.368 | 4.467 |
| 1.01 | 0.672 | 0.049 | 0.362 | 4.472 |

Hop 8 takes the ion from the site of atom 9 in cell [1 0 0] to that of atom 4. At the highest image its neighbours are Ta at 1.92, Ta at 1.95, Ta at 2.30, N at 2.52, N at 2.89, N at 2.92 Å.

| Path (Å) | x | y | z | Energy (eV) |
| --- | --- | --- | --- | --- |
| 0.00 | 1.088 | 0.678 | 0.209 | 1.001 |
| 0.41 | 1.059 | 0.669 | 0.210 | 1.105 |
| 0.81 | 1.016 | 0.652 | 0.215 | 1.566 |
| 1.21 | 0.969 | 0.633 | 0.219 | 1.693 |
| 1.75 | 0.865 | 0.608 | 0.221 | 1.486 |
| 2.31 | 0.752 | 0.583 | 0.220 | 0.722 |
| 2.88 | 0.648 | 0.563 | 0.215 | 0.071 |
| 3.47 | 0.610 | 0.554 | 0.214 | 0.000 |
| 4.07 | 0.592 | 0.550 | 0.213 | 0.076 |

Hop 9 takes the ion from the site of atom 9 in cell [0 0 0] to that of atom 4. At the highest image its neighbours are Ta at 1.93, Ta at 1.96, Ta at 2.27, N at 2.52, N at 2.88, N at 2.93 Å.

| Path (Å) | x | y | z | Energy (eV) |
| --- | --- | --- | --- | --- |
| 0.00 | 0.150 | 0.678 | 0.209 | 1.002 |
| 0.38 | 0.174 | 0.670 | 0.211 | 1.106 |
| 0.75 | 0.200 | 0.655 | 0.215 | 1.533 |
| 1.13 | 0.228 | 0.637 | 0.219 | 1.696 |
| 1.69 | 0.308 | 0.611 | 0.222 | 1.516 |
| 2.24 | 0.396 | 0.585 | 0.221 | 0.766 |
| 2.78 | 0.474 | 0.565 | 0.216 | 0.110 |
| 3.30 | 0.509 | 0.554 | 0.213 | 0.123 |
| 3.84 | 0.525 | 0.551 | 0.214 | 0.083 |

Hop 10 takes the ion from the site of atom 9 in cell [1 0 0] to that of atom 7. At the highest image its neighbours are Ta at 1.89, Ta at 1.90, N at 2.71, Ta at 2.78, N at 2.80, N at 2.99 Å. The tries that converged had saddles at 0.707, 0.706 and 0.706 eV.

| Path (Å) | x | y | z | Energy (eV) |
| --- | --- | --- | --- | --- |
| 0.00 | 1.064 | 0.719 | 0.212 | 0.564 |
| 0.48 | 1.062 | 0.743 | 0.220 | 0.563 |
| 0.96 | 1.037 | 0.768 | 0.226 | 0.580 |
| 1.44 | 0.961 | 0.789 | 0.225 | 0.706 |
| 1.99 | 0.867 | 0.806 | 0.220 | 0.493 |
| 2.54 | 0.773 | 0.818 | 0.212 | 0.062 |
| 3.11 | 0.748 | 0.827 | 0.210 | 0.005 |
| 3.67 | 0.735 | 0.833 | 0.210 | 0.082 |
| 4.26 | 0.722 | 0.832 | 0.208 | 0.079 |

Hop 11 takes the ion from the site of atom 9 in cell [0 0 0] to that of atom 7. At the highest image its neighbours are Ta at 1.89, Ta at 1.89, N at 2.71, Ta at 2.79, N at 2.79, N at 2.98 Å. The tries that converged had saddles at 0.732, 0.733 and 0.734 eV.

| Path (Å) | x | y | z | Energy (eV) |
| --- | --- | --- | --- | --- |
| 0.00 | 0.216 | 0.717 | 0.213 | 0.565 |
| 0.50 | 0.249 | 0.741 | 0.220 | 0.572 |
| 0.99 | 0.304 | 0.767 | 0.226 | 0.595 |
| 1.47 | 0.401 | 0.788 | 0.225 | 0.732 |
| 2.05 | 0.515 | 0.806 | 0.220 | 0.498 |
| 2.62 | 0.616 | 0.819 | 0.212 | 0.054 |
| 3.17 | 0.640 | 0.825 | 0.208 | 0.005 |
| 3.72 | 0.662 | 0.831 | 0.208 | 0.075 |
| 4.33 | 0.675 | 0.833 | 0.208 | 0.078 |

Hop 12 takes the ion from the site of atom 18 in cell [0 0 0] to that of atom 4. At the highest image its neighbours are Ta at 1.89, Ta at 1.92, N at 2.75, N at 2.82, N at 2.86, Ta at 2.91 Å.

| Path (Å) | x | y | z | Energy (eV) |
| --- | --- | --- | --- | --- |
| 0.00 | 0.942 | 0.378 | 0.201 | 1.004 |
| 0.50 | 0.916 | 0.385 | 0.203 | 1.198 |
| 1.00 | 0.870 | 0.400 | 0.205 | 1.715 |
| 1.51 | 0.792 | 0.423 | 0.205 | 2.263 |
| 2.00 | 0.732 | 0.450 | 0.206 | 2.603 |
| 2.50 | 0.657 | 0.476 | 0.206 | 2.237 |
| 3.01 | 0.605 | 0.502 | 0.208 | 1.861 |
| 3.53 | 0.584 | 0.526 | 0.212 | 1.588 |
| 4.07 | 0.565 | 0.535 | 0.212 | 1.429 |

Hop 13 takes the ion from the site of atom 18 in cell [−1 0 0] to that of atom 4. At the highest image its neighbours are Ta at 1.89, Ta at 1.92, N at 2.75, N at 2.81, N at 2.86, Ta at 2.93 Å.

| Path (Å) | x | y | z | Energy (eV) |
| --- | --- | --- | --- | --- |
| 0.00 | -0.006 | 0.377 | 0.201 | 1.000 |
| 0.51 | 0.030 | 0.385 | 0.203 | 1.223 |
| 1.00 | 0.094 | 0.400 | 0.205 | 1.723 |
| 1.50 | 0.192 | 0.423 | 0.205 | 2.272 |
| 2.00 | 0.281 | 0.451 | 0.207 | 2.624 |
| 2.51 | 0.383 | 0.477 | 0.206 | 2.259 |
| 3.01 | 0.464 | 0.504 | 0.208 | 1.875 |
| 3.53 | 0.511 | 0.526 | 0.212 | 1.581 |
| 4.06 | 0.539 | 0.536 | 0.212 | 1.431 |

Hop 40 takes the ion from the site of atom 4 in cell [−1 0 0] to that of atom 4. At the highest image its neighbours are Sb at 2.06, Ta at 2.10, Ta at 2.19, Ta at 2.27, N at 2.39, N at 2.57 Å.

| Path (Å) | x | y | z | Energy (eV) |
| --- | --- | --- | --- | --- |
| 0.00 | -0.447 | 0.541 | 0.211 | 1.001 |
| 0.95 | -0.383 | 0.548 | 0.229 | 1.665 |
| 1.88 | -0.212 | 0.558 | 0.258 | 3.095 |
| 2.82 | -0.052 | 0.548 | 0.272 | 3.173 |
| 3.77 | 0.031 | 0.533 | 0.273 | 3.232 |
| 4.74 | 0.148 | 0.544 | 0.272 | 3.186 |
| 5.73 | 0.330 | 0.559 | 0.261 | 3.177 |
| 6.73 | 0.491 | 0.550 | 0.230 | 1.836 |
| 7.74 | 0.552 | 0.541 | 0.211 | 1.012 |

Hop 41 takes the ion from the site of atom 7 in cell [−1 0 0] to that of atom 7. At the highest image its neighbours are Ta at 1.93, Se at 1.96, N at 2.48, Ta at 2.69, N at 3.35, Se at 3.36 Å.

| Path (Å) | x | y | z | Energy (eV) |
| --- | --- | --- | --- | --- |
| 0.00 | -0.314 | 0.843 | 0.208 | 0.566 |
| 0.78 | -0.246 | 0.854 | 0.213 | 1.035 |
| 1.55 | -0.106 | 0.870 | 0.225 | 2.735 |
| 2.32 | 0.051 | 0.899 | 0.227 | 4.266 |
| 3.10 | 0.174 | 0.922 | 0.230 | 4.183 |
| 3.87 | 0.330 | 0.915 | 0.235 | 4.251 |
| 4.66 | 0.477 | 0.880 | 0.233 | 2.969 |
| 5.44 | 0.639 | 0.860 | 0.218 | 1.177 |
| 6.23 | 0.720 | 0.843 | 0.208 | 0.556 |

Hop 49 takes the ion from the site of atom 7 in cell [0 −1 0] to that of atom 2. At the highest image its neighbours are Ta at 1.99, Ta at 2.02, Ta at 2.02, N at 2.53, N at 2.54, N at 2.61 Å.

| Path (Å) | x | y | z | Energy (eV) |
| --- | --- | --- | --- | --- |
| 0.00 | 0.703 | -0.160 | 0.209 | 4.476 |
| 0.68 | 0.701 | -0.158 | 0.210 | 4.457 |
| 1.36 | 0.700 | -0.158 | 0.210 | 4.465 |
| 2.03 | 0.699 | -0.158 | 0.209 | 4.531 |
| 2.71 | 0.698 | -0.157 | 0.206 | 4.645 |
| 4.09 | 0.734 | -0.102 | 0.250 | 1.598 |
| 5.47 | 0.751 | -0.086 | 0.295 | 0.639 |
| 6.87 | 0.735 | -0.023 | 0.325 | 0.554 |
| 8.26 | 0.681 | 0.030 | 0.359 | 0.566 |

A hop's forward barrier is its saddle less its start, and its backward one the saddle less its end. The last column is the furthest that any other atom ends from where it began, which is large when the hop rearranges its surroundings.

| Hop | Length (Å) | Start (eV) | Saddle (eV) | End (eV) | Forward (eV) | Back (eV) | Steps | Others move (Å) |
| --- | --- | --- | --- | --- | --- | --- | --- | --- |
| 1 | 1.10 | 4.461 | 4.469 | 4.469 | 0.009 | 0.000 | 96 | 0.07 |
| 2 | 1.10 | 4.447 | 4.458 | 4.458 | 0.011 | 0.000 | 34 | 0.10 |
| 3 | 1.10 | 4.431 | 4.431 | 4.423 | 0.000 | 0.007 | 76 | 0.06 |
| 4 | 1.10 | 4.403 | 4.403 | 4.397 | 0.000 | 0.006 | 34 | 0.08 |
| 5 | 1.10 | 4.425 | 4.425 | 4.424 | 0.000 | 0.001 | 34 | 0.06 |
| 6 | 1.10 | 4.431 | 4.431 | 4.426 | 0.000 | 0.005 | 39 | 0.12 |
| 7 | 1.10 | 4.479 | 4.479 | 4.472 | 0.000 | 0.008 | 48 | 0.10 |
| 8 | 2.50 | 1.001 | 1.693 | 0.076 | 0.693 | 1.618 | 171 | 0.26 |
| 9 | 2.50 | 1.002 | 1.696 | 0.083 | 0.694 | 1.612 | 110 | 0.25 |
| 10 | 2.55 | 0.564 | 0.706 | 0.079 | 0.142 | 0.626 | 146 | 0.42 |
| 11 | 2.55 | 0.565 | 0.732 | 0.078 | 0.167 | 0.654 | 170 | 0.44 |
| 12 | 2.67 | 1.004 | 2.603 | 1.429 | 1.599 | 1.173 | 159 | 0.16 |
| 13 | 2.67 | 1.000 | 2.624 | 1.431 | 1.624 | 1.193 | 158 | 0.15 |
| 14 | 3.19 | did not converge |  |  |  |  |  |  |
| 15 | 3.24 | did not converge |  |  |  |  |  |  |
| 16 | 3.24 | did not converge |  |  |  |  |  |  |
| 17 | 3.26 | did not converge |  |  |  |  |  |  |
| 18 | 3.27 | did not converge |  |  |  |  |  |  |
| 19 | 3.29 | did not converge |  |  |  |  |  |  |
| 20 | 3.30 | did not converge |  |  |  |  |  |  |
| 21 | 3.31 | did not converge |  |  |  |  |  |  |
| 22 | 3.33 | did not converge |  |  |  |  |  |  |
| 23 | 3.34 | did not converge |  |  |  |  |  |  |
| 24 | 3.34 | did not converge |  |  |  |  |  |  |
| 25 | 3.35 | did not converge |  |  |  |  |  |  |
| 26 | 3.37 | did not converge |  |  |  |  |  |  |
| 27 | 3.38 | did not converge |  |  |  |  |  |  |
| 28 | 3.40 | did not converge |  |  |  |  |  |  |
| 29 | 3.41 | did not converge |  |  |  |  |  |  |
| 30 | 3.41 | did not converge |  |  |  |  |  |  |
| 31 | 3.42 | did not converge |  |  |  |  |  |  |
| 32 | 3.43 | did not converge |  |  |  |  |  |  |
| 33 | 3.43 | did not converge |  |  |  |  |  |  |
| 34 | 3.44 | did not converge |  |  |  |  |  |  |
| 35 | 3.45 | did not converge |  |  |  |  |  |  |
| 36 | 3.47 | did not converge |  |  |  |  |  |  |
| 37 | 3.48 | did not converge |  |  |  |  |  |  |
| 38 | 3.50 | did not converge |  |  |  |  |  |  |
| 39 | 3.53 | did not converge |  |  |  |  |  |  |
| 40 | 3.53 | 1.001 | 3.232 | 1.012 | 2.231 | 2.221 | 298 | 0.22 |
| 41 | 3.53 | 0.566 | 4.266 | 0.556 | 3.699 | 3.710 | 209 | 0.54 |
| 42 | 3.53 | did not converge |  |  |  |  |  |  |
| 43 | 3.53 | did not converge |  |  |  |  |  |  |
| 44 | 3.53 | did not converge |  |  |  |  |  |  |
| 45 | 3.53 | did not converge |  |  |  |  |  |  |
| 46 | 3.53 | did not converge |  |  |  |  |  |  |
| 47 | 3.53 | did not converge |  |  |  |  |  |  |
| 48 | 3.53 | did not converge |  |  |  |  |  |  |
| 49 | 3.66 | 4.476 | 4.645 | 0.566 | 0.168 | 4.079 | 374 | 0.45 |

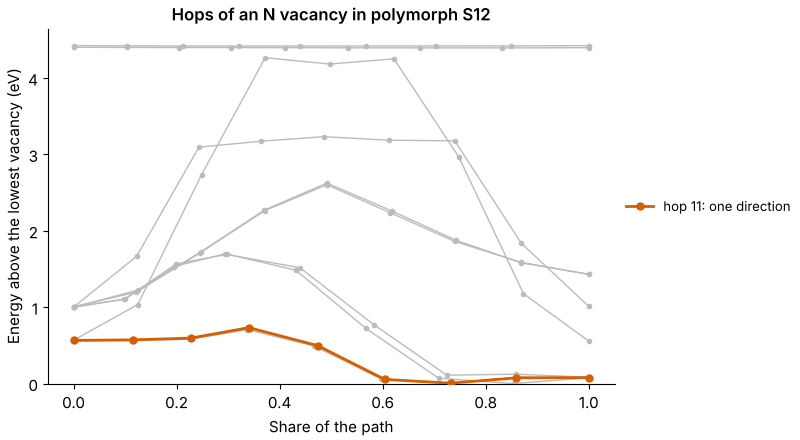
The energy along the ten lowest hops of an N vacancy in polymorph S12, with a point for each image of the band. The coloured ones are those that first open a way across the crystal.

The ends also give a vacancy's energy on each kind of site. Where the lowest and highest differ, the vacancy can relax in more than one way.

| Atoms | Lowest end (eV) | Highest end (eV) |
| --- | --- | --- |
| 9 | 0.076 | 0.083 |
| 7 | 0.556 | 0.566 |
| 4 | 1.000 | 1.012 |
| 18 | 1.429 | 1.431 |
| 15 | 4.397 | 4.397 |
| 5 | 4.403 | 4.403 |
| 10 | 4.423 | 4.423 |
| 13 | 4.424 | 4.424 |
| 12 | 4.425 | 4.425 |
| 16 | 4.426 | 4.426 |
| 3 | 4.431 | 4.431 |
| 8 | 4.431 | 4.431 |
| 1 | 4.447 | 4.447 |
| 6 | 4.458 | 4.458 |
| 11 | 4.461 | 4.461 |
| 14 | 4.469 | 4.469 |
| 17 | 4.472 | 4.472 |
| 2 | 4.476 | 4.479 |

An easy hop may only rattle a vacancy between two sites. So the hops and their copies under the symmetry were added in order of their saddles, until they joined a site to its own image in another cell. That saddle, measured from the lowest vacancy, is the barrier to crossing the crystal.

| Crosses | Barrier (eV) | Set by hop |
| --- | --- | --- |
| along [1 0 0] | 0.732 | 11 |

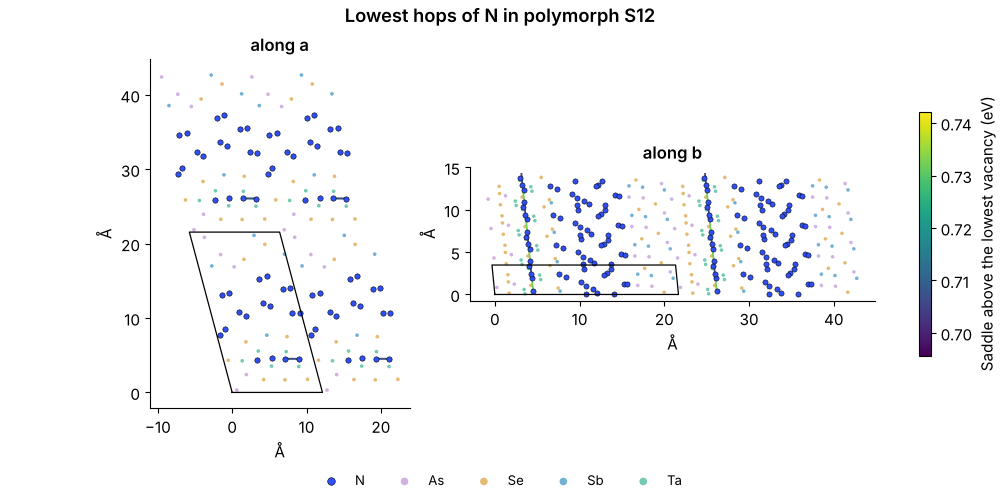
The N sites of polymorph S12 (outlined) and the hops between them whose saddles lie at most 0.73 eV above the lowest vacancy, drawn as straight lines and coloured by that height. They cross the crystal along [1 0 0]. The black outline is the smallest cell (a, b, c = 3.53, 12.27, 22.36 Å; α, β, γ = 104°, 93°, 98°), whose axes needn't be the conventional cell's. Hops that overlap in projection may lie at different depths.

A vacancy's strain and charge reach its images, so the limiting hop was found again in 5×2×1 cells (400 sites, 17.4 Å wide). The largest of the changes in a hop's forward barrier, its backward barrier and its saddle's height above the band's lowest point is taken as the error, or 0.01 eV if it's less.

| Hop | The band's energies in the larger box (eV) | Forward and back there (eV) | In the first box (eV) |
| --- | --- | --- | --- |
| 11 | 0.000, -0.302, -0.358, -0.374, -0.258, -0.480, -0.897, -1.042, -1.096 | 0.000, 1.096 | 0.167, 0.654 |

In hop 11 the difference between the ends, or the band's dip below its start, changes by over 0.1 eV, so the vacancy relaxed differently in the larger box.

An N vacancy crosses the crystal along [1 0 0] over 0.73 ± 0.44 eV. The error is the change in the limiting hop's own barrier in a larger box,
  though a way in more directions may need an earlier row's hop too, and share its error. It leaves out any change in that hop's height above the lowest vacancy, and the potential's own error. The barrier in another direction isn't known, as the bands that would join the sites that way did not converge. Of the 49 bands, 33 did not converge and are left out, so an easier way may exist.

With no vacancies put in, the molecular dynamics of the perfect crystal resolved a D for N at 300 and 650 K. At 650 K it was 2.5 × 10⁻⁴ cm²/s, with 112 of 144 atoms beyond 2 Å and 106 beyond 6 Å. Of the other atoms 0% went beyond 2 Å.

The bands of polymorph S12 start from the undistorted cell, and after molecular dynamics at 300 K the crystal relaxes to a form 3.6 meV per atom below its undistorted cell, in which the barriers may differ.

N has a bond to N at 14 of its 18 sites, so the cell's charge, taken from its nominal one, needn't be that of a vacancy there.

